# Simulated properties of MnAsTe4F, polymorph S6

The nominal charges in MnAsTe4F are Mn +4, As +5, Te -2 and F -1. A structure search gave the polymorphs and their orderings their names. “The learned potential” is the interatomic potential of that search. Our DFT code, like VASP, is a plane-wave DFT code. r²SCAN+EpsX is a hybrid whose share of exact exchange is set by the crystal's calculated ε∞. These logs supplement a report on the compound, whose other calculations supply the inputs that aren't derived here.

S6, an ordered state, as relaxed in r²SCAN+rVV10 with no U, in fractional coordinates:
P1; a 4.145, b 13.617, c 20.499, α 106.1, β 90.1, γ 90.1
Mn 0.530 0.709 0.684
Mn 0.027 0.590 0.767
Mn 0.521 0.031 0.351
Mn 0.023 0.922 0.437
Mn 0.535 0.361 0.017
Mn 0.037 0.250 0.104
Te 0.533 0.852 0.601
Te 0.039 0.771 0.878
Te 0.551 0.132 0.688
Te 0.545 0.532 0.569
Te 0.023 0.430 0.627
Te 0.523 0.661 0.374
Te 0.031 0.757 0.502
Te 0.534 0.889 0.803
Te 0.463 0.194 0.286
Te 0.042 0.105 0.547
Te 0.046 0.454 0.416
Te 0.523 0.860 0.235
Te 0.025 0.761 0.295
Te 0.547 0.982 0.037
Te 0.018 0.105 0.180
Te 0.483 0.201 0.477
Te 0.483 0.516 0.943
Te 0.045 0.440 0.214
Te 0.042 0.788 0.080
Te 0.554 0.183 0.900
Te 0.019 0.075 0.965
Te 0.540 0.345 0.712
Te 0.002 0.433 0.839
Te 0.508 0.544 0.136
As 0.029 0.953 0.736
As 0.015 0.141 0.785
As 0.031 0.257 0.393
As 0.503 0.457 0.319
As 0.040 0.591 0.058
As 0.563 0.780 0.976
F 0.031 0.692 0.701
F 0.527 0.607 0.751
F 0.018 0.017 0.368
F 0.523 0.931 0.418
F 0.034 0.344 0.033
F 0.536 0.264 0.084
Mn has 6 Te/F at 2.11–3.17 Å; As has 2 to 5 Te at 2.59–3.18 Å (uncounted ones from 3.16, among them F); As–As contacts of 2.49 Å; Te–Te contacts of 2.79–3.18 Å.
By those neighbours, the Mn polyhedra share corners and edges with one another and form chains; the As polyhedra share corners and edges with one another and form chains. All the bonds between cations and anions together form isolated groups and chains.

A calculation below may use another cell or other axes, or relax the structure again.

## Magnetism of MnAsTe4F, polymorph S6

These runs look for the magnetic ground state. They fix a Hubbard U, try several fillings of the open shells, and go on to compare spin orders where there are any to compare.

Starting structure, polymorph S6, as r²SCAN+rVV10 relaxed it
atoms  volume (Å³ an atom)
42     26.466

Our DFT code, linear response in r²SCAN+U, polymorph S6, in a first state, with U in = Mn 4.0 eV, cell repeated 2×1×1
Crystal: 84 atoms, lattice volume = 2223.165 Å³
Mn (atom 6 and its equivalents): n₀ = 5.1858, χ₀ = -0.0503 eV⁻¹, χ = -0.0443 eV⁻¹, U = 2.704 eV
Mn (atom 7 and its equivalents): n₀ = 5.1784, χ₀ = -0.0488 eV⁻¹, χ = -0.0430 eV⁻¹, U = 2.733 eV
Mn (atom 8 and its equivalents): n₀ = 5.1903, χ₀ = -0.0515 eV⁻¹, χ = -0.0450 eV⁻¹, U = 2.798 eV
Mn (atom 9 and its equivalents): n₀ = 5.1789, χ₀ = -0.0485 eV⁻¹, χ = -0.0428 eV⁻¹, U = 2.712 eV
Mn (atom 10 and its equivalents): n₀ = 5.1811, χ₀ = -0.0496 eV⁻¹, χ = -0.0436 eV⁻¹, U = 2.782 eV
Mn (atom 11 and its equivalents): n₀ = 5.1721, χ₀ = -0.0485 eV⁻¹, χ = -0.0428 eV⁻¹, U = 2.766 eV

Our DFT code, linear response in r²SCAN+U, polymorph S6, in the lowest state of the search below, with U in = Mn 2.75 eV, cell repeated 2×1×1
Crystal: 84 atoms, lattice volume = 2223.165 Å³
Mn (atom 6 and its equivalents): n₀ = 5.2096, χ₀ = -0.0612 eV⁻¹, χ = -0.0519 eV⁻¹, U = 2.925 eV
Mn (atom 7 and its equivalents): n₀ = 5.2016, χ₀ = -0.0597 eV⁻¹, χ = -0.0507 eV⁻¹, U = 2.959 eV
Mn (atom 8 and its equivalents): n₀ = 5.2143, χ₀ = -0.0627 eV⁻¹, χ = -0.0527 eV⁻¹, U = 3.020 eV
Mn (atom 9 and its equivalents): n₀ = 5.2020, χ₀ = -0.0593 eV⁻¹, χ = -0.0505 eV⁻¹, U = 2.942 eV
Mn (atom 10 and its equivalents): n₀ = 5.2043, χ₀ = -0.0606 eV⁻¹, χ = -0.0513 eV⁻¹, U = 3.007 eV
Mn (atom 11 and its equivalents): n₀ = 5.1952, χ₀ = -0.0598 eV⁻¹, χ = -0.0507 eV⁻¹, U = 3.006 eV

U by element, polymorph S6. The U used comes from the state before the last search, as the mean over that element's sites, and the last column is how far it moves when recalculated in that search's lowest state
element  U used (eV)  from             change (eV)
Mn       2.75         linear response  0.23

Occupation-matrix control in r²SCAN+U, polymorph S6, Mn with 3 electrons: 12 of 12 starts converged, and the lowest 10 end within 1 meV an ion of each other
above lowest (eV an ion)  gap (eV)  moments (μB)
0.0000                    0.27      Mn |m| 4.18 to 4.21

Our DFT code, U-ramping in r²SCAN+U, polymorph S6 (some columns)
ramp step   1: up U = 0.0000 eV  F+E_penalty+E_count = -225354.09656253 eV  (n_scf = 25, accepted)
ramp step   2: up U = 0.2500 eV  F+E_penalty+E_count = -225353.87094661 eV  (n_scf = 12, accepted)
ramp step   3: up U = 0.5000 eV  F+E_penalty+E_count = -225353.65130086 eV  (n_scf = 12, accepted)
ramp step   4: up U = 1.0000 eV  F+E_penalty+E_count = -225353.22895228 eV  (n_scf = 12, accepted)
ramp step   5: up U = 1.5000 eV  F+E_penalty+E_count = -225352.82778327 eV  (n_scf = 12, accepted)
ramp step   6: up U = 2.2500 eV  F+E_penalty+E_count = -225352.26255750 eV  (n_scf = 13, accepted)
ramp step   7: up U = 2.7500 eV  F+E_penalty+E_count = -225351.90825341 eV  (n_scf = 12, accepted)

The routes to the ground state at that U, polymorph S6. Each is named for its start, which the run is free to leave. The fillings tried have the nominal charge's count of electrons, or one within an electron of it. Where none of them beat the state that the search began with, an element's lowest filling is that state's
route                          E (eV)         gap (eV)  moments (μB)
lowest of all                  -225351.91013  0.284     Mn -4.20,+4.20,-4.18,+4.20,-4.20,+4.21
each element's lowest filling  -225351.90824  0.274     Mn +4.20,+4.21,+4.18,+4.20,+4.20,+4.21
Our code's search              -225351.91013  0.284     Mn -4.20,+4.20,-4.18,+4.20,-4.20,+4.21
U-ramping                      -225351.90825  0.274     Mn +4.20,+4.21,+4.18,+4.20,+4.20,+4.21

The state that goes on, after relaxation of the cell and atoms in r²SCAN+U+D4, polymorph S6
state      atoms  volume (Å³ an atom)  space group  E (eV)         gap (eV)  moments (μB)
filling 1  42     26.604               P1           -225358.34121  0.349     Mn +4.22,+4.22,+4.20,+4.22,+4.22,+4.23

The primitive cell to which the supercells and wavevectors below refer, and its spins, polymorph S6
a =   4.1534  -0.0102   0.0024  (Å; length 4.153)
b =   0.0344  13.6919   0.1894  (Å; length 13.693)
c =   0.0144   5.8221  19.7286  (Å; length 20.570)
element  fractional position   moment (μB)
Mn       0.4714 0.7015 0.3190  +4.22
Mn       0.9729 0.5880 0.2326  +4.22
Mn       0.4819 0.0312 0.6493  +4.20
Mn       0.9783 0.9271 0.5603  +4.22
Mn       0.4624 0.3619 0.9842  +4.22
Mn       0.9613 0.2517 0.8948  +4.23

Collinear spin orders in r²SCAN+U, polymorph S6: the lowest 14 of 38, each against parallel spins in its own supercell (rows of the matrix on the primitive cell)
supercell    spins         above parallel (meV a primitive cell)  gap (eV)
101/010/002  uuuudddddduu  -35.576                                0.23
200/010/001  udududdududu  -35.105                                0.26
101/010/002  udududdududu  -34.985                                0.22
101/010/002  uuuuuudddddd  -34.871                                0.22
101/011/002  uuudddddduuu  -34.870                                0.21
101/010/002  uudddddduuuu  -34.693                                0.23
101/010/002  uudduudduudd  -34.654                                0.22
101/011/002  uududddduduu  -34.313                                0.21
110/020/001  udddduduuuud  -34.146                                0.29
101/010/002  udduudduuddu  -33.583                                0.23
200/010/001  udddduduuuud  -33.506                                0.26
110/020/001  udduuuduuddd  -33.338                                0.29
101/011/002  udddduduuuud  -33.204                                0.21
110/020/001  udduddduuduu  -32.256                                0.29

The order that is called the lowest from here on, polymorph S6
uuuudddddduu in 101/010/002
By total energy a primitive cell, a run in another supercell lies below it, because the two supercells' parallel starts differ by more than its lead over that run. That can come from their k-meshes, or from a parallel start trapped in a higher state, which would flatter its supercell's orders, so this order may not be the lowest.

Heisenberg fit, E = −Σ J s·s′ over pairs of unit spins within 10.25 Å, polymorph S6: 38 orders, rms energy 22.560 meV, rms miss of an order that is left out 1.174 meV
pair   distance (Å)  pairs a cell  J (meV)         error (meV)
Mn–Mn  3.34–3.41     6             -0.598          0.963
Mn–Mn  4.15–4.15     6             -2.049          0.025
Mn–Mn  6.75–6.80     6             not determined
Mn–Mn  6.89–6.95     4             -0.698          0.092
Mn–Mn  7.01–7.04     2             -0.426          0.115
Mn–Mn  8.31–8.31     6             not determined
Mn–Mn  9.02–9.08     3             not determined
Mn–Mn  9.13–9.20     4             not determined
Mn–Mn  9.23–9.30     3             -0.129          0.053
Mn–Mn  9.38–9.41     2             -0.076          0.064
Mn–Mn  9.55–9.61     2             not determined
Mn–Mn  9.67–9.76     4             0.007           0.048
Mn–Mn  9.85–9.92     4             -0.104          0.045
Mn–Mn  10.00–10.09   4             -0.036          0.055
Mn–Mn  10.12–10.22   6             -0.109          0.035
Mn–Mn  10.24–10.24   1             not determined

Our DFT code, HSE06, polymorph S6, the lowest order, run in supercell 101/010/002
Crystal: 84 atoms, lattice volume = 2234.720 Å³
Magnetization: 0.0000 μB (606.0000 up, 606.0000 down)
Absolute magnetization: 59.1589 μB (∫|ρ↑−ρ↓|, with the PAW one-centre terms)
E sigma→0 (E₀):  -450027.913339 eV

Our DFT code, HSE06, polymorph S6, a rival (udududdududu in 101/010/002), run in supercell 101/010/002
Crystal: 84 atoms, lattice volume = 2234.720 Å³
Magnetization: 0.0000 μB (606.0000 up, 606.0000 down)
Absolute magnetization: 59.1515 μB (∫|ρ↑−ρ↓|, with the PAW one-centre terms)
E sigma→0 (E₀):  -450027.917840 eV

Classical Monte Carlo on the fitted couplings, without anisotropy, polymorph S6. Those that aren't determined keep the damped fit's own values. The order parameter m is the root of the spins' share in their strongest wavevector, and the other columns are the largest cell's. χ is from the net moment's mean square with nothing subtracted, so in a cell with a net moment it grows with the cell
T (K)  m, 480 spins  m, 1344 spins  m, 3168 spins  C (k_B a spin)  χ (μB/T a spin)  net moment / saturation  wavevector
0.593  0.792         0.841          0.890          1.01            0.0587           0.002                    0.455 0 0.5
0.787  0.737         0.769          0.872          0.89            0.0731           0.002                    0.455 0 0.5
1.04   0.539         0.531          0.795          1.17            0.0695           0.002                    0.455 0 0.5
1.39   0.605         0.577          0.684          0.99            0.0696           0.003                    0.455 0 0.5
1.84   0.537         0.399          0.617          1.10            0.0657           0.003                    0.455 0 0.5
2.27   0.503         0.380          0.463          1.23            0.0675           0.003                    0.455 0 0.5
3.02   0.474         0.332          0.268          1.11            0.0752           0.004                    0.455 0.667 0.75
4.01   0.447         0.303          0.204          1.21            0.0691           0.004                    0.455 0.833 0.5

Peaks in that Monte Carlo, polymorph S6
spins  peak of m's variance (K)  maximum of smoothed C (K)  its height (k_B a spin)
480    0.63                      1.6                        1.14
1344   2.44                      6.12                       1.15
3168   1.84                      3.48                       1.24
peak of m's variance for 8 sets of couplings drawn from the fit's errors, each cooled through half as many temperatures, 480 spins (K): 3.88, 3.44, 3.16, 3.15, 3.5, 3.86, 6.64, 7.71
their standard deviation (K): 1.75
m at the lowest temperature (0.593 K), from the smallest cell to the largest: 0.792, 0.841, 0.890
the largest cell's strongest wavevector at the 16 temperatures below the peak: 0.455 0 0.5 at 16
its highest m there: 0.890

The lowest order after its own relaxation in r²SCAN+U+D4, polymorph S6. A supercell has its own k-mesh, so this energy doesn't compare with the primitive cell's
state         atoms  volume (Å³ an atom)  space group  E (eV)        gap (eV)  moments (μB)
lowest order  84     26.887               P1           -450716.1197  0.387     Mn |m| 4.19 to 4.23



Our DFT code, the lowest of the runs with spin–orbit coupling, polymorph S6. Fully relativistic potentials give this energy a zero of its own
Magnetization: |M| = 0.0000 μB,  M = (-0.0000, -0.0000, +0.0000) μB
E sigma→0 (E₀):  -450107.831944 eV
--- Hubbard shell moments (per corrected site; Tr N in electrons; μ in μ_B) ---
  shell 0 (Mn): Tr N=5.2038  μ_S=(+3.6762, -2.9684, -0.5466)  μ_L=(+0.0066, -0.0025, -0.0011)  μ=(+3.6828, -2.9709, -0.5478)
  shell 1 (Mn): Tr N=5.1993  μ_S=(+3.6790, -2.9706, -0.5468)  μ_L=(+0.0056, -0.0026, -0.0007)  μ=(+3.6846, -2.9732, -0.5475)
  shell 2 (Mn): Tr N=5.2108  μ_S=(+3.6684, -2.9624, -0.5454)  μ_L=(+0.0060, -0.0031, -0.0017)  μ=(+3.6744, -2.9655, -0.5471)
  shell 3 (Mn): Tr N=5.1984  μ_S=(+3.6805, -2.9719, -0.5472)  μ_L=(+0.0057, -0.0030, -0.0018)  μ=(+3.6862, -2.9748, -0.5490)
  shell 4 (Mn): Tr N=5.1991  μ_S=(-3.6772, +2.9694, +0.5466)  μ_L=(-0.0051, +0.0026, +0.0013)  μ=(-3.6823, +2.9719, +0.5479)
  (the other shells' lines are left out)

### Limits

An order is the lowest only among the collinear ones that were tried, and on the one state of the open shells that they started from. Any temperature is for classical spins with fitted couplings. For an open f shell that isn't half filled, those leave out the shell's large anisotropy, and the temperature is no prediction.

## Thermal expansion and heat capacity of polymorph S6

The phonons here are calculated in the learned interatomic potential that was used for the structure search.

A harmonic crystal doesn't expand. A real one does because its frequencies change with strain, so that straining it can lower the phonons' free energy at the cost of some elastic energy. Two routes are taken. The first expands to first order about the static structure, which gives every direction. The second finds the least of the free energy over several volumes, which also gives the bulk modulus against temperature, but it keeps the static shape of the cell at each volume. Neither includes the change of frequency that the phonons' own amplitudes bring.

### Polymorph S6

The structure (P1, 42 atoms) was taken from DFT and relaxed again in the learned potential, since phonons need a structure at rest in the forces that are used. Its volume went from 26.466 to 25.915 Å³ per atom, a change of −2.1%, and the furthest that an atom moved within the cell was 0.215 Å. The conventional cell is then a = 4.122, b = 13.541 and c = 20.390 Å, with α = 107.0°, β = 90.2° and γ = 89.8°.

The force constants come from moving each of the 42 atoms of the primitive cell by ±0.02 Å along three axes, in a supercell of 252 atoms whose shortest repeat is 18.3 Å. On a mesh of 18×6×4 wave vectors, which avoids Γ, the frequencies reach 12.02 THz and average 3.89 THz. As interpolated, the lowest is imaginary, at 0.20i THz, and the 0.04% of the modes that are imaginary or under 0.1 THz are left out of every sum.

The softest interpolated modes were calculated again in supercells that hold their wave vectors, which are given in the conventional cell's reciprocal axes.

| q | Atoms in the supercell | Lowest mode as interpolated (THz) | Calculated directly (THz) |
| --- | --- | --- | --- |
| (−1/2, 0, −1/2) | 84 | 0.38i | 0.07i |

The mesh's modes are spread as follows, per atom of the crystal. Each mode is divided among the elements by their shares of its kinetic energy.

| Frequency (THz) | All | F | Mn | As | Te |
| --- | --- | --- | --- | --- | --- |
| 0.00 to 0.40 | 0.0073 | 0.0001 | 0.0004 | 0.0020 | 0.0047 |
| 0.40 to 0.80 | 0.0438 | 0.0008 | 0.0026 | 0.0063 | 0.0340 |
| 0.80 to 1.20 | 0.1306 | 0.0016 | 0.0070 | 0.0194 | 0.1026 |
| 1.20 to 1.60 | 0.2126 | 0.0025 | 0.0160 | 0.0249 | 0.1691 |
| 1.60 to 2.00 | 0.2496 | 0.0029 | 0.0202 | 0.0270 | 0.1994 |
| 2.00 to 2.40 | 0.2735 | 0.0047 | 0.0244 | 0.0276 | 0.2168 |
| 2.40 to 2.80 | 0.2706 | 0.0029 | 0.0166 | 0.0250 | 0.2261 |
| 2.80 to 3.20 | 0.2501 | 0.0026 | 0.0123 | 0.0218 | 0.2134 |
| 3.20 to 3.61 | 0.1728 | 0.0034 | 0.0171 | 0.0189 | 0.1334 |
| 3.61 to 4.01 | 0.1798 | 0.0064 | 0.0407 | 0.0182 | 0.1144 |
| 4.01 to 4.41 | 0.2040 | 0.0072 | 0.0586 | 0.0316 | 0.1067 |
| 4.41 to 4.81 | 0.1878 | 0.0220 | 0.0374 | 0.0416 | 0.0869 |
| 4.81 to 5.21 | 0.1677 | 0.0422 | 0.0227 | 0.0475 | 0.0552 |
| 5.21 to 5.61 | 0.1119 | 0.0418 | 0.0140 | 0.0349 | 0.0212 |
| 5.61 to 6.01 | 0.0853 | 0.0299 | 0.0192 | 0.0236 | 0.0126 |
| 6.01 to 6.41 | 0.0619 | 0.0174 | 0.0335 | 0.0070 | 0.0041 |
| 6.41 to 6.81 | 0.0723 | 0.0190 | 0.0150 | 0.0269 | 0.0113 |
| 6.81 to 7.21 | 0.0586 | 0.0171 | 0.0176 | 0.0233 | 0.0008 |
| 7.21 to 7.61 | 0.0525 | 0.0292 | 0.0225 | 0.0003 | 0.0004 |
| 7.61 to 8.01 | 0.0397 | 0.0274 | 0.0119 | 0.0001 | 0.0003 |
| 8.01 to 8.41 | 0.0159 | 0.0128 | 0.0030 | 0.0000 | 0.0001 |
| 8.41 to 8.81 | 0.0079 | 0.0066 | 0.0012 | 0.0000 | 0.0000 |
| 9.61 to 10.01 | 0.0053 | 0.0042 | 0.0011 | 0.0000 | 0.0000 |
| 10.01 to 10.41 | 0.0079 | 0.0064 | 0.0016 | 0.0000 | 0.0000 |
| 10.41 to 10.82 | 0.0159 | 0.0129 | 0.0029 | 0.0000 | 0.0000 |
| 10.82 to 11.22 | 0.0238 | 0.0208 | 0.0029 | 0.0000 | 0.0001 |
| 11.22 to 11.62 | 0.0212 | 0.0196 | 0.0015 | 0.0000 | 0.0001 |
| 11.62 to 12.02 | 0.0688 | 0.0641 | 0.0045 | 0.0000 | 0.0001 |

#### Heat capacity and entropy

With x = hν/kT, a mode adds k·x²eˣ/(eˣ − 1)² to the heat capacity, k[x/(eˣ − 1) − ln(1 − e⁻ˣ)] to the entropy, and hν/2 + kT ln(1 − e⁻ˣ) to the free energy. These are averaged over the mesh, and given per atom. The mean square frequency is 21.02 THz², which corresponds to a Debye temperature of (h/k)·√(5⟨ν²⟩/3) = 284 K.

| T (K) | Free energy (meV) | Energy (meV) | Entropy (k) | Cv (k) | Cv (J/(g K)) |
| --- | --- | --- | --- | --- | --- |
| 0 | 24.16 | 24.16 | 0.0000 | 0.0000 | 0.0000 |
| 30 | 23.88 | 24.81 | 0.3600 | 0.7168 | 0.0633 |
| 40 | 23.46 | 25.58 | 0.6144 | 1.0624 | 0.0938 |
| 50 | 22.81 | 26.62 | 0.8846 | 1.3619 | 0.1202 |
| 75 | 20.18 | 30.19 | 1.5483 | 1.9039 | 0.1681 |
| 100 | 16.19 | 34.68 | 2.1450 | 2.2339 | 0.1972 |
| 125 | 11.00 | 39.73 | 2.6675 | 2.4415 | 0.2155 |
| 150 | 4.74 | 45.15 | 3.1256 | 2.5782 | 0.2276 |
| 200 | −10.44 | 56.64 | 3.8918 | 2.7385 | 0.2418 |
| 250 | −28.59 | 68.64 | 4.5130 | 2.8237 | 0.2493 |
| 300 | −49.18 | 80.92 | 5.0326 | 2.8737 | 0.2537 |
| 350 | −71.85 | 93.38 | 5.4781 | 2.9052 | 0.2565 |
| 400 | −96.31 | 105.94 | 5.8675 | 2.9263 | 0.2583 |
| 450 | −122.35 | 118.58 | 6.2131 | 2.9410 | 0.2596 |
| 500 | −149.80 | 131.28 | 6.5235 | 2.9518 | 0.2606 |
| 600 | −208.41 | 156.78 | 7.0631 | 2.9659 | 0.2618 |
| 700 | −271.29 | 182.38 | 7.5210 | 2.9745 | 0.2626 |
| 800 | −337.85 | 208.04 | 7.9185 | 2.9802 | 0.2631 |
| 900 | −407.63 | 233.74 | 8.2698 | 2.9841 | 0.2634 |
| 1000 | −480.28 | 259.47 | 8.5844 | 2.9869 | 0.2637 |

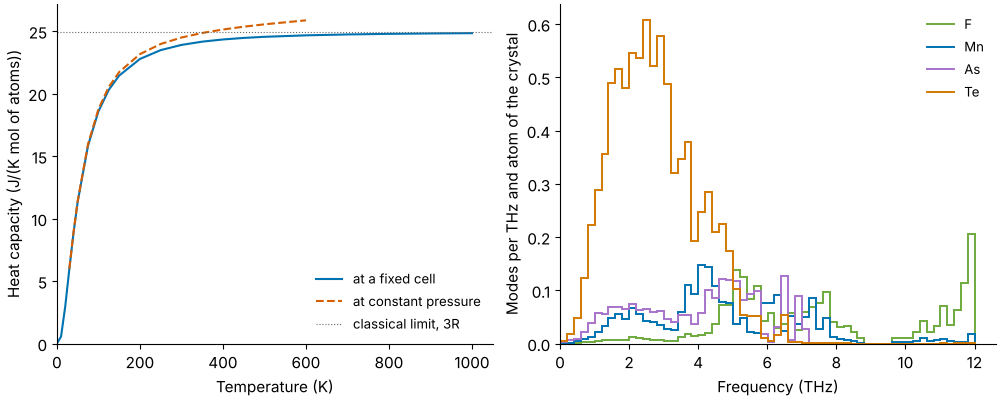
The lattice's heat capacity in S6 (left), and the density of the phonons from which it comes, divided among the elements by their shares of each mode's kinetic energy (right). The curve at constant pressure ends before the strain from warming passes 1.7% in the mean or 3% in one direction.

#### Stiffness

The cell was strained by ±0.6% in each of the six Voigt directions, with shears as engineering strains, and its atoms were relaxed each time. x, y and z are the Cartesian axes in which the conventional cell's unit vectors are a = (−1.000, 0.005, 0.001), b = (0.000, 1.000, 0.012), c = (0.001, −0.281, −0.960). Stresses are in GPa, and positive in tension.

| Strain | xx | yy | zz | yz | xz | xy | Energy (meV/atom) | Largest shift (Å) |
| --- | --- | --- | --- | --- | --- | --- | --- | --- |
| +xx | 0.465 | 0.133 | 0.192 | 0.025 | −0.004 | −0.002 | 0.229 | 0.041 |
| −xx | −0.491 | −0.143 | −0.206 | −0.026 | −0.001 | −0.003 | 0.238 | 0.030 |
| +yy | 0.135 | 0.332 | 0.120 | −0.010 | −0.002 | 0.006 | 0.163 | 0.023 |
| −yy | −0.141 | −0.350 | −0.128 | 0.011 | 0.001 | −0.006 | 0.170 | 0.022 |
| +zz | 0.193 | 0.120 | 0.297 | 0.026 | 0.001 | 0.001 | 0.145 | 0.020 |
| −zz | −0.206 | −0.128 | −0.314 | −0.027 | −0.004 | −0.003 | 0.152 | 0.019 |
| +yz | 0.026 | −0.012 | 0.026 | 0.073 | −0.001 | 0.000 | 0.036 | 0.023 |
| −yz | −0.025 | 0.009 | −0.027 | −0.069 | 0.002 | 0.002 | 0.035 | 0.025 |
| +xz | −0.004 | −0.003 | −0.003 | 0.000 | 0.223 | 0.040 | 0.108 | 0.029 |
| −xz | −0.002 | 0.001 | −0.008 | 0.004 | −0.217 | −0.034 | 0.107 | 0.049 |
| +xy | −0.001 | 0.006 | 0.000 | 0.000 | 0.040 | 0.078 | 0.039 | 0.036 |
| −xy | −0.003 | −0.006 | −0.006 | 0.003 | −0.033 | −0.068 | 0.034 | 0.065 |

Each column of the stiffness is the difference between two such stresses over 0.012. So C₁₁ = (0.465 − (−0.491))/0.012 = 79.7 GPa. Making the matrix symmetric and giving it the relaxed structure's symmetry changes no entry by more than 0.1 GPa.

| C (GPa) | xx | yy | zz | yz | xz | xy |
| --- | --- | --- | --- | --- | --- | --- |
| xx | 79.7 | 23.0 | 33.2 | 4.3 | −0.2 | 0.1 |
| yy | 23.0 | 56.9 | 20.7 | −1.7 | −0.3 | 1.0 |
| zz | 33.2 | 20.7 | 51.0 | 4.4 | 0.4 | 0.4 |
| yz | 4.3 | −1.7 | 4.4 | 11.8 | −0.3 | −0.2 |
| xz | −0.2 | −0.3 | 0.4 | −0.3 | 36.6 | 6.1 |
| xy | 0.1 | 1.0 | 0.4 | −0.2 | 6.1 | 12.2 |

Its least eigenvalue is 10.7 GPa, so it resists every strain. Its inverse is the compliance S, and one over the sum of S's upper left nine entries is the static bulk modulus under even pressure, 35.5 GPa.

#### Grüneisen parameters

The force constants were calculated again in each of the twelve strained cells. A mode with eigenvector e and angular frequency ω then has γᵢ = −⟨e|∂D/∂εᵢ|e⟩/(2ω²) = −∂ln ω/∂εᵢ, where D is the dynamical matrix, and its volume parameter is the mean of γ along x, y and z. The optical modes at Γ are these. Modes within 0.005 THz share their mean. No separate long-range electric term is added to the phonons, so the splitting of longitudinal from transverse optical modes is missing at Γ and rough near it.

| Mode | THz | Mostly | γ xx | γ yy | γ zz | γ volume |
| --- | --- | --- | --- | --- | --- | --- |
| 4 | 0.54 | Te 80% | 0.62 | 4.98 | −0.04 | 1.85 |
| 5 | 0.62 | Te 81% | −0.53 | −2.17 | 3.25 | 0.18 |
| 6 | 0.66 | Te 73% | −0.85 | 1.93 | 1.91 | 1.00 |
| 7 | 0.72 | Te 88% | 1.71 | −0.62 | 3.42 | 1.51 |
| 8 | 0.79 | Te 79% | 0.47 | 1.64 | 2.85 | 1.65 |
| 9 | 0.80 | Te 68% | −1.31 | −0.35 | 4.01 | 0.78 |
| 10 | 0.91 | Te 79% | 0.34 | 1.77 | 1.02 | 1.04 |
| 11 | 0.97 | Te 75% | 0.06 | 1.25 | 2.00 | 1.10 |
| 12 | 1.02 | Te 91% | 2.12 | −0.61 | 3.64 | 1.72 |
| 13 | 1.08 | Te 74% | 0.14 | 3.50 | 2.89 | 2.18 |
| 14 | 1.21 | Te 71% | 1.41 | 1.57 | 4.42 | 2.47 |
| 15 | 1.22 | Te 75% | −0.12 | 2.20 | 0.92 | 1.00 |
| 16 | 1.27 | Te 77% | 0.47 | 1.21 | 1.64 | 1.11 |
| 17 | 1.29 | Te 79% | 0.71 | 1.37 | 1.84 | 1.31 |
| 18 | 1.33 | Te 58% | 1.21 | 0.48 | 1.99 | 1.23 |
| 19 | 1.39 | Te 73% | 0.46 | 1.59 | 1.06 | 1.04 |
| 20 | 1.41 | Te 75% | 1.19 | 0.78 | 2.50 | 1.49 |
| 21 | 1.44 | Te 72% | −0.31 | 1.30 | 1.74 | 0.91 |
| 22 | 1.50 | Te 86% | 1.07 | 1.02 | 1.73 | 1.27 |
| 23 | 1.54 | Te 71% | 0.40 | 1.77 | 1.48 | 1.22 |
| 24 | 1.62 | Te 80% | 0.02 | 1.45 | 1.99 | 1.15 |
| 25 | 1.67 | Te 76% | 0.66 | 1.20 | 1.46 | 1.11 |
| 26 | 1.69 | Te 78% | 0.16 | 2.01 | 2.33 | 1.50 |
| 27 | 1.71 | Te 72% | 0.61 | 1.86 | 2.13 | 1.53 |
| 28 | 1.76 | Te 72% | −0.34 | −0.08 | 2.54 | 0.71 |
| 29 | 1.83 | Te 70% | 1.62 | 0.68 | 1.94 | 1.41 |
| 30 | 1.88 | Te 75% | 0.89 | 0.89 | 1.52 | 1.10 |
| 31 | 1.91 | Te 65% | 1.09 | 1.22 | 1.95 | 1.42 |
| 32 | 1.94 | Te 73% | 0.61 | 1.82 | 1.88 | 1.44 |
| 33 | 1.99 | Te 81% | 0.96 | 1.78 | 1.66 | 1.46 |
| 34 | 2.04 | Te 53% | 1.06 | 0.98 | 1.06 | 1.03 |
| 35 | 2.06 | Te 68% | 0.85 | 1.00 | 1.27 | 1.04 |
| 36 | 2.12 | Te 63% | 1.11 | 0.36 | 2.00 | 1.16 |
| 37 | 2.14 | Te 45% | 0.71 | 0.25 | 1.32 | 0.76 |
| 38 | 2.15 | Te 58% | 0.39 | 0.72 | 1.15 | 0.75 |
| 39 | 2.21 | Te 82% | 0.78 | 2.11 | 1.31 | 1.40 |
| 40 | 2.25 | Te 70% | 1.03 | 1.49 | 1.64 | 1.39 |
| 41 | 2.34 | Te 82% | 0.91 | 1.24 | 1.47 | 1.21 |
| 42 | 2.38 | Te 76% | 0.71 | 1.87 | 1.45 | 1.34 |
| 43 | 2.40 | Te 73% | 1.13 | 1.97 | 2.09 | 1.73 |
| 44 | 2.44 | Te 80% | 1.33 | 1.67 | 1.74 | 1.58 |
| 45 | 2.52 | Te 87% | 0.74 | 1.28 | 0.92 | 0.98 |
| 46 | 2.56 | Te 90% | 0.80 | 1.47 | 1.28 | 1.18 |
| 47 | 2.62 | Te 85% | 0.41 | 1.11 | 1.09 | 0.87 |
| 48 | 2.67 | Te 87% | 1.11 | 1.31 | 1.78 | 1.40 |
| 49 | 2.73 | Te 87% | 0.61 | 1.09 | 1.44 | 1.05 |
| 50 | 2.74 | Te 82% | 1.38 | 1.36 | 1.28 | 1.34 |
| 51 | 2.77 | Te 86% | 0.77 | 1.18 | 1.25 | 1.06 |
| 52 | 2.79 | Te 88% | 1.32 | 1.08 | 1.54 | 1.31 |
| 53 | 2.81 | Te 86% | 1.20 | 1.02 | 1.61 | 1.28 |
| 54 | 2.91 | Te 88% | 0.75 | 1.34 | 1.46 | 1.18 |
| 55 | 2.94 | Te 91% | 1.79 | 0.94 | 1.15 | 1.29 |
| 56 | 2.99 | Te 91% | 0.35 | 0.72 | 0.94 | 0.67 |
| 57 | 3.03 | Te 88% | 1.44 | 1.33 | 1.29 | 1.35 |
| 58 | 3.06 | Te 89% | 1.79 | 1.20 | 1.76 | 1.58 |
| 59 | 3.08 | Te 87% | 0.36 | 0.76 | 0.82 | 0.65 |
| 60 | 3.10 | Te 91% | 1.51 | 0.70 | 1.15 | 1.12 |
| 61 | 3.12 | Te 97% | 1.76 | 0.39 | 1.43 | 1.20 |
| 62 | 3.16 | Te 94% | 1.66 | 0.85 | 1.71 | 1.40 |
| 63 | 3.19 | Te 94% | 2.16 | 0.53 | 0.99 | 1.23 |
| 64 | 3.21 | Te 85% | 0.48 | 0.72 | 0.94 | 0.71 |
| 65 | 3.23 | Te 89% | 1.02 | 0.98 | 1.10 | 1.03 |
| 66 | 3.28 | Te 79% | 0.26 | 1.07 | 0.86 | 0.73 |
| 67 | 3.47 | Te 77% | −0.46 | 0.77 | 0.56 | 0.29 |
| 68 | 3.49 | Te 80% | 1.06 | 1.12 | 1.07 | 1.08 |
| 69 | 3.52 | Te 92% | 1.46 | 0.55 | 1.35 | 1.12 |
| 70 | 3.54 | Te 76% | 1.60 | 1.42 | 1.19 | 1.40 |
| 71 | 3.60 | Te 76% | −0.72 | 0.31 | 0.47 | 0.02 |
| 72 | 3.67 | Te 70% | −0.01 | 1.00 | 1.04 | 0.68 |
| 73 | 3.72 | Te 63% | 0.56 | 1.97 | 1.28 | 1.27 |
| 74 | 3.80 | Te 67% | 0.84 | 1.63 | 1.06 | 1.18 |
| 75 | 3.90 | Te 49% | 0.36 | 1.72 | 1.03 | 1.04 |
| 76 | 4.10 | Mn 47% | −0.16 | 1.35 | 1.13 | 0.78 |
| 77 | 4.15 | Mn 74% | 0.50 | 0.17 | 0.06 | 0.25 |
| 78 | 4.16 | Mn 82% | 1.32 | −0.05 | 0.01 | 0.43 |
| 79 | 4.17 | Mn 84% | 1.19 | −0.03 | −0.03 | 0.38 |
| 80 | 4.21 | Mn 56% | −0.28 | 0.68 | 0.27 | 0.22 |
| 81 | 4.27 | Mn 43% | −0.11 | 1.49 | 0.19 | 0.52 |
| 82 | 4.31 | As 58% | 1.51 | 0.39 | 0.70 | 0.86 |
| 83 | 4.36 | Te 71% | 0.10 | 0.66 | 0.32 | 0.36 |
| 84 | 4.41 | Te 72% | 0.72 | 0.28 | 0.72 | 0.57 |
| 85 | 4.44 | Te 69% | −0.37 | 0.39 | 0.18 | 0.07 |
| 86 | 4.46 | Te 59% | −0.09 | 0.48 | 0.25 | 0.21 |
| 87 | 4.51 | Te 52% | −0.14 | 0.59 | 0.59 | 0.35 |
| 88 | 4.63 | Te 86% | 0.28 | 0.62 | 0.15 | 0.35 |
| 89 | 4.67 | As 45% | 0.92 | 0.90 | 0.23 | 0.68 |
| 90 | 4.69 | As 64% | −1.34 | 0.46 | −0.25 | −0.37 |
| 91 | 4.71 | F 46% | −0.20 | 0.60 | 0.37 | 0.26 |
| 92 | 4.75 | Te 54% | 0.12 | 0.45 | 0.68 | 0.42 |
| 93 | 4.78 | Te 52% | 0.43 | 0.52 | 0.84 | 0.60 |
| 94 | 4.81 | Te 64% | 0.32 | 0.15 | 0.22 | 0.23 |
| 95 | 4.89 | Te 63% | 0.60 | 0.49 | 0.12 | 0.41 |
| 96 | 4.92 | Te 72% | −0.10 | 0.30 | 0.15 | 0.12 |
| 97 | 4.97 | As 54% | −0.29 | 0.28 | 0.11 | 0.03 |
| 98 | 5.04 | Te 38% | −0.21 | 0.42 | 0.10 | 0.10 |
| 99 | 5.08 | F 33% | −0.47 | 0.56 | 0.14 | 0.08 |
| 100 | 5.15 | Te 37% | −0.10 | 0.30 | 0.11 | 0.10 |
| 101 | 5.28 | F 63% | −0.48 | 0.71 | −0.12 | 0.04 |
| 102 | 5.34 | As 55% | 0.71 | 0.13 | 0.26 | 0.37 |
| 103 | 5.59 | F 49% | −0.25 | 0.29 | −0.02 | 0.01 |
| 104 | 5.62 | As 55% | 0.60 | 0.95 | 0.36 | 0.64 |
| 105 | 5.70 | As 46% | 0.21 | 0.40 | 0.12 | 0.25 |
| 106 | 5.79 | F 34% | 0.20 | 0.43 | 0.05 | 0.23 |
| 107 | 5.87 | As 46% | 0.45 | 0.27 | 0.07 | 0.27 |
| 108 | 5.89 | F 56% | −0.40 | 0.37 | −0.08 | −0.04 |
| 109 | 5.98 | Mn 65% | 0.37 | 0.76 | 0.19 | 0.44 |
| 110 | 6.05 | Mn 61% | 0.20 | 0.70 | 0.07 | 0.32 |
| 111 | 6.31 | Mn 88% | −0.02 | 0.42 | 0.06 | 0.15 |
| 112 | 6.54 | As 70% | 0.51 | 0.66 | 0.20 | 0.45 |
| 113 | 6.56 | As 70% | 0.70 | 1.25 | 0.15 | 0.70 |
| 114 | 7.04 | As 97% | 0.76 | 0.87 | 0.53 | 0.72 |
| 115 | 7.59 | F 81% | −2.09 | 1.11 | 0.62 | −0.12 |
| 116 | 7.67 | F 84% | −1.89 | 0.97 | 0.33 | −0.20 |
| 117 | 7.73 | F 84% | −1.97 | 1.44 | 0.45 | −0.03 |
| 118 | 7.88 | F 92% | −1.32 | 1.42 | −0.34 | −0.08 |
| 119 | 8.31 | F 84% | −1.32 | 1.53 | −0.14 | 0.02 |
| 120 | 8.72 | F 86% | −1.97 | 0.42 | −0.14 | −0.56 |
| 121 | 9.63 | F 79% | 7.30 | 0.79 | 1.17 | 3.09 |
| 122 | 10.21 | F 79% | 6.75 | 0.47 | 0.61 | 2.61 |
| 123 | 10.47 | F 79% | 6.61 | 0.31 | 0.61 | 2.51 |
| 124 | 11.82 | F 91% | 5.04 | 0.31 | 0.37 | 1.91 |
| 125 | 11.91 | F 90% | 5.20 | 0.34 | 0.33 | 1.96 |
| 126 | 12.02 | F 89% | 5.25 | 0.27 | 0.39 | 1.97 |

Over the whole mesh, with the branches numbered by frequency at each wave vector:

| Branch | Range (THz) | Mean γ | Its standard deviation | Heat capacity at 300 K (k) | Mostly |
| --- | --- | --- | --- | --- | --- |
| 1 | 0.20i to 1.03 | −2.35 | 16.65 | 0.953 | Te 68% |
| 2 | 0.16 to 1.12 | 1.92 | 0.73 | 0.998 | Te 80% |
| 3 | 0.33 to 1.20 | 1.75 | 0.52 | 0.998 | Te 72% |
| 4 | 0.52 to 1.32 | 1.05 | 0.51 | 0.998 | Te 76% |
| 5 | 0.63 to 1.42 | 1.11 | 0.46 | 0.997 | Te 83% |
| 6 | 0.66 to 1.44 | 0.98 | 0.49 | 0.997 | Te 81% |
| 7 | 0.71 to 1.46 | 1.08 | 0.38 | 0.997 | Te 82% |
| 8 | 0.75 to 1.51 | 1.08 | 0.38 | 0.997 | Te 82% |
| 9 | 0.83 to 1.59 | 1.08 | 0.38 | 0.997 | Te 83% |
| 10 | 0.90 to 1.62 | 1.00 | 0.35 | 0.996 | Te 80% |
| 11 | 0.95 to 1.64 | 0.96 | 0.29 | 0.996 | Te 81% |
| 12 | 0.97 to 1.66 | 1.01 | 0.38 | 0.996 | Te 80% |
| 13 | 1.06 to 1.70 | 1.08 | 0.39 | 0.996 | Te 81% |
| 14 | 1.10 to 1.73 | 1.06 | 0.34 | 0.995 | Te 82% |
| 15 | 1.16 to 1.75 | 1.00 | 0.23 | 0.995 | Te 80% |
| 16 | 1.22 to 1.79 | 1.02 | 0.26 | 0.995 | Te 80% |
| 17 | 1.25 to 1.82 | 0.96 | 0.26 | 0.995 | Te 80% |
| 18 | 1.31 to 1.85 | 1.03 | 0.23 | 0.994 | Te 81% |
| 19 | 1.36 to 1.90 | 1.01 | 0.24 | 0.994 | Te 80% |
| 20 | 1.41 to 1.92 | 1.03 | 0.27 | 0.994 | Te 79% |
| 21 | 1.45 to 1.96 | 1.06 | 0.30 | 0.994 | Te 80% |
| 22 | 1.48 to 2.00 | 1.02 | 0.35 | 0.993 | Te 80% |
| 23 | 1.53 to 2.02 | 1.01 | 0.36 | 0.993 | Te 80% |
| 24 | 1.58 to 2.06 | 1.14 | 0.26 | 0.993 | Te 78% |
| 25 | 1.61 to 2.10 | 1.14 | 0.28 | 0.992 | Te 78% |
| 26 | 1.64 to 2.13 | 1.15 | 0.21 | 0.992 | Te 80% |
| 27 | 1.67 to 2.15 | 1.20 | 0.23 | 0.992 | Te 80% |
| 28 | 1.72 to 2.19 | 1.21 | 0.28 | 0.992 | Te 80% |
| 29 | 1.79 to 2.21 | 1.31 | 0.26 | 0.991 | Te 79% |
| 30 | 1.84 to 2.24 | 1.33 | 0.27 | 0.991 | Te 80% |
| 31 | 1.88 to 2.27 | 1.35 | 0.21 | 0.991 | Te 81% |
| 32 | 1.94 to 2.29 | 1.37 | 0.24 | 0.990 | Te 80% |
| 33 | 1.98 to 2.31 | 1.40 | 0.23 | 0.990 | Te 81% |
| 34 | 2.03 to 2.35 | 1.44 | 0.28 | 0.990 | Te 80% |
| 35 | 2.04 to 2.39 | 1.46 | 0.27 | 0.989 | Te 79% |
| 36 | 2.08 to 2.41 | 1.45 | 0.27 | 0.989 | Te 79% |
| 37 | 2.13 to 2.43 | 1.40 | 0.32 | 0.989 | Te 78% |
| 38 | 2.16 to 2.46 | 1.39 | 0.24 | 0.988 | Te 78% |
| 39 | 2.18 to 2.48 | 1.41 | 0.24 | 0.988 | Te 78% |
| 40 | 2.25 to 2.49 | 1.48 | 0.30 | 0.988 | Te 80% |
| 41 | 2.30 to 2.52 | 1.42 | 0.22 | 0.987 | Te 83% |
| 42 | 2.36 to 2.55 | 1.42 | 0.21 | 0.987 | Te 82% |
| 43 | 2.40 to 2.59 | 1.38 | 0.20 | 0.987 | Te 82% |
| 44 | 2.43 to 2.62 | 1.34 | 0.22 | 0.986 | Te 81% |
| 45 | 2.50 to 2.67 | 1.24 | 0.17 | 0.986 | Te 84% |
| 46 | 2.55 to 2.69 | 1.25 | 0.20 | 0.985 | Te 83% |
| 47 | 2.58 to 2.72 | 1.38 | 0.28 | 0.985 | Te 84% |
| 48 | 2.64 to 2.77 | 1.42 | 0.25 | 0.985 | Te 83% |
| 49 | 2.69 to 2.79 | 1.33 | 0.19 | 0.984 | Te 82% |
| 50 | 2.71 to 2.84 | 1.39 | 0.20 | 0.984 | Te 84% |
| 51 | 2.73 to 2.87 | 1.39 | 0.18 | 0.983 | Te 84% |
| 52 | 2.79 to 2.92 | 1.30 | 0.27 | 0.983 | Te 86% |
| 53 | 2.81 to 2.94 | 1.29 | 0.18 | 0.982 | Te 84% |
| 54 | 2.88 to 2.97 | 1.30 | 0.17 | 0.982 | Te 85% |
| 55 | 2.92 to 3.01 | 1.26 | 0.18 | 0.981 | Te 86% |
| 56 | 2.95 to 3.06 | 1.25 | 0.17 | 0.981 | Te 86% |
| 57 | 2.99 to 3.11 | 1.19 | 0.17 | 0.981 | Te 85% |
| 58 | 3.02 to 3.14 | 1.19 | 0.18 | 0.980 | Te 85% |
| 59 | 3.06 to 3.22 | 1.14 | 0.25 | 0.980 | Te 85% |
| 60 | 3.09 to 3.26 | 1.48 | 0.33 | 0.979 | Te 85% |
| 61 | 3.13 to 3.37 | 1.26 | 0.53 | 0.978 | Te 81% |
| 62 | 3.16 to 3.40 | 0.83 | 0.34 | 0.977 | Te 79% |
| 63 | 3.19 to 3.43 | 0.95 | 0.19 | 0.976 | Te 83% |
| 64 | 3.20 to 3.50 | 0.86 | 0.18 | 0.976 | Te 76% |
| 65 | 3.22 to 3.57 | 1.05 | 0.19 | 0.975 | Te 78% |
| 66 | 3.27 to 3.61 | 0.91 | 0.27 | 0.974 | Te 75% |
| 67 | 3.43 to 3.66 | 0.90 | 0.27 | 0.973 | Te 67% |
| 68 | 3.48 to 3.71 | 1.01 | 0.28 | 0.973 | Te 70% |
| 69 | 3.51 to 3.73 | 0.94 | 0.18 | 0.972 | Te 75% |
| 70 | 3.54 to 3.75 | 1.03 | 0.16 | 0.972 | Te 77% |
| 71 | 3.59 to 3.78 | 0.93 | 0.31 | 0.971 | Te 68% |
| 72 | 3.66 to 3.91 | 0.95 | 0.28 | 0.970 | Te 58% |
| 73 | 3.70 to 3.93 | 0.86 | 0.20 | 0.970 | Te 57% |
| 74 | 3.78 to 3.96 | 0.92 | 0.18 | 0.969 | Te 61% |
| 75 | 3.90 to 4.00 | 0.70 | 0.19 | 0.967 | Te 61% |
| 76 | 3.98 to 4.09 | 0.59 | 0.18 | 0.966 | Te 53% |
| 77 | 4.02 to 4.19 | 0.51 | 0.23 | 0.965 | Te 53% |
| 78 | 4.06 to 4.25 | 0.55 | 0.15 | 0.964 | Te 47% |
| 79 | 4.09 to 4.30 | 0.62 | 0.19 | 0.964 | Te 50% |
| 80 | 4.14 to 4.32 | 0.49 | 0.13 | 0.963 | Te 57% |
| 81 | 4.19 to 4.37 | 0.38 | 0.18 | 0.962 | Te 55% |
| 82 | 4.22 to 4.41 | 0.39 | 0.21 | 0.962 | Te 52% |
| 83 | 4.27 to 4.44 | 0.36 | 0.15 | 0.961 | Te 53% |
| 84 | 4.30 to 4.45 | 0.53 | 0.11 | 0.960 | Te 49% |
| 85 | 4.35 to 4.56 | 0.49 | 0.18 | 0.959 | Te 45% |
| 86 | 4.45 to 4.59 | 0.35 | 0.16 | 0.958 | Te 48% |
| 87 | 4.49 to 4.64 | 0.27 | 0.17 | 0.957 | Te 50% |
| 88 | 4.55 to 4.68 | 0.33 | 0.15 | 0.956 | Te 51% |
| 89 | 4.60 to 4.74 | 0.40 | 0.15 | 0.955 | Te 42% |
| 90 | 4.66 to 4.77 | 0.20 | 0.18 | 0.954 | Te 53% |
| 91 | 4.70 to 4.80 | 0.24 | 0.15 | 0.953 | Te 38% |
| 92 | 4.73 to 4.83 | 0.19 | 0.18 | 0.952 | Te 35% |
| 93 | 4.77 to 4.90 | 0.25 | 0.12 | 0.951 | Te 43% |
| 94 | 4.80 to 4.92 | 0.12 | 0.13 | 0.951 | Te 46% |
| 95 | 4.84 to 5.04 | 0.22 | 0.16 | 0.949 | Te 33% |
| 96 | 4.86 to 5.12 | 0.13 | 0.16 | 0.948 | F 32% |
| 97 | 4.92 to 5.18 | 0.07 | 0.12 | 0.947 | F 34% |
| 98 | 5.00 to 5.21 | 0.09 | 0.07 | 0.946 | As 35% |
| 99 | 5.07 to 5.29 | 0.04 | 0.12 | 0.945 | F 40% |
| 100 | 5.09 to 5.39 | 0.07 | 0.22 | 0.943 | F 42% |
| 101 | 5.23 to 5.46 | 0.22 | 0.19 | 0.942 | As 35% |
| 102 | 5.28 to 5.57 | 0.04 | 0.24 | 0.940 | F 50% |
| 103 | 5.49 to 5.59 | 0.36 | 0.28 | 0.937 | As 41% |
| 104 | 5.55 to 5.66 | 0.41 | 0.19 | 0.935 | As 52% |
| 105 | 5.58 to 5.73 | 0.14 | 0.21 | 0.934 | F 48% |
| 106 | 5.65 to 6.20 | 0.73 | 0.59 | 0.928 | F 49% |
| 107 | 5.69 to 6.39 | 0.47 | 0.38 | 0.925 | As 42% |
| 108 | 5.79 to 6.49 | 0.59 | 0.58 | 0.924 | F 41% |
| 109 | 5.96 to 6.54 | 0.90 | 0.29 | 0.922 | Mn 52% |
| 110 | 6.04 to 6.70 | 0.77 | 0.27 | 0.919 | Mn 53% |
| 111 | 6.22 to 6.74 | 0.51 | 0.38 | 0.916 | Mn 59% |
| 112 | 6.44 to 6.80 | 0.98 | 0.64 | 0.912 | As 43% |
| 113 | 6.55 to 6.90 | 0.70 | 0.04 | 0.910 | As 69% |
| 114 | 6.89 to 7.10 | 0.68 | 0.37 | 0.902 | As 57% |
| 115 | 6.93 to 7.59 | 0.34 | 0.46 | 0.896 | F 48% |
| 116 | 6.98 to 7.67 | 0.48 | 0.45 | 0.894 | F 54% |
| 117 | 7.13 to 7.73 | 0.31 | 0.35 | 0.890 | F 62% |
| 118 | 7.27 to 7.88 | 0.08 | 0.25 | 0.888 | F 64% |
| 119 | 7.63 to 8.30 | 0.13 | 0.05 | 0.876 | F 66% |
| 120 | 7.66 to 8.71 | −0.38 | 0.08 | 0.869 | F 73% |
| 121 | 9.66 to 11.17 | 2.09 | 0.50 | 0.792 | F 87% |
| 122 | 10.23 to 11.43 | 2.03 | 0.34 | 0.780 | F 85% |
| 123 | 10.49 to 11.55 | 1.98 | 0.31 | 0.774 | F 85% |
| 124 | 11.57 to 11.86 | 1.68 | 0.13 | 0.751 | F 94% |
| 125 | 11.63 to 11.91 | 1.69 | 0.17 | 0.748 | F 93% |
| 126 | 11.74 to 12.02 | 1.67 | 0.24 | 0.746 | F 93% |

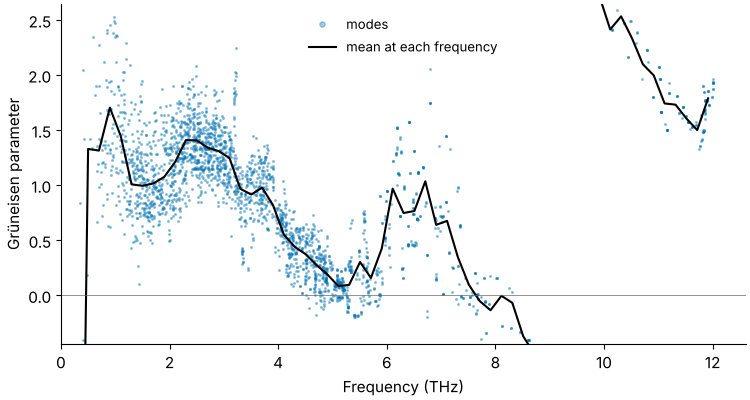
The volume Grüneisen parameters of 2,500 modes of S6 picked at random from the mesh, of which 16 lie outside the plot. A positive one softens as the crystal swells. Modes with a negative one hold 5.0% of the heat capacity at 300 K.

#### Expansion to first order

Warming at a fixed cell builds up a thermal pressure, positive in compression, whose slope with temperature is Σ c·γᵢ/V over the modes, where c is a mode's heat capacity. Letting the cell yield turns that into α = S·Σ c·γ/V. At 300 K, Cv = 2.8737 k per atom and V = 25.915 Å³ per atom, so Cv/V = 1.5310 MPa/K.

| Direction | γ, weighted by heat capacity | Thermal pressure's slope (MPa/K) | α (10⁻⁶/K) |
| --- | --- | --- | --- |
| xx | 0.682 | 1.044 | −1.98 |
| yy | 0.899 | 1.376 | 12.21 |
| zz | 1.099 | 1.683 | 33.74 |
| yz | −0.263 | −0.403 | −45.18 |
| xz | −0.387 | −0.592 | −8.39 |
| xy | −0.413 | −0.632 | −50.40 |

The first three add up to a volume coefficient of 44.0×10⁻⁶/K, and the shears are engineering strains. The tensor's principal values are −26.2, 19.9, 50.4×10⁻⁶/K. Zero-point motion alone swells the static cell by 0.33% in volume. The heat capacity at constant pressure adds T·V·α·C·α, which is 0.0713 k per atom at 300 K.

| T (K) | γ = αBV/Cv | α along a (10⁻⁶/K) | along b | along c | α volume | Volume over the static one (%) | Cp (J/(K mol of atoms)) |
| --- | --- | --- | --- | --- | --- | --- | --- |
| 30 | 1.570 | −6.42 | 1.12 | 10.35 | 16.87 | 0.351 | 5.991 |
| 40 | 1.416 | −6.17 | 2.61 | 13.03 | 22.55 | 0.371 | 8.883 |
| 50 | 1.317 | −5.97 | 4.01 | 14.99 | 26.88 | 0.396 | 11.392 |
| 75 | 1.179 | −5.62 | 6.79 | 17.86 | 33.64 | 0.472 | 15.952 |
| 100 | 1.113 | −5.13 | 8.58 | 19.14 | 37.28 | 0.561 | 18.750 |
| 125 | 1.078 | −4.51 | 9.68 | 19.70 | 39.47 | 0.658 | 20.530 |
| 150 | 1.058 | −3.88 | 10.36 | 19.92 | 40.89 | 0.758 | 21.719 |
| 200 | 1.037 | −2.87 | 11.10 | 20.00 | 42.56 | 0.967 | 23.156 |
| 250 | 1.026 | −2.19 | 11.46 | 19.96 | 43.45 | 1.182 | 23.968 |
| 300 | 1.021 | −1.74 | 11.65 | 19.90 | 43.97 | 1.401 | 24.486 |
| 350 | 1.017 | −1.43 | 11.77 | 19.85 | 44.31 | 1.622 | 24.850 |
| 400 | 1.015 | −1.22 | 11.85 | 19.82 | 44.53 | 1.844 | 25.127 |
| 450 | 1.014 | −1.07 | 11.90 | 19.79 | 44.69 | 2.067 | 25.351 |
| 500 | 1.013 | −0.96 | 11.94 | 19.77 | 44.80 | 2.291 | 25.541 |
| 600 | 1.011 | −0.80 | 11.99 | 19.74 | 44.95 | 2.740 | 25.861 |

Under 30 K the mesh is too coarse for the few modes that count. By 700 K the strain from warming has passed 1.7% in the mean or 3% in one direction, and a theory of first order gives no value.

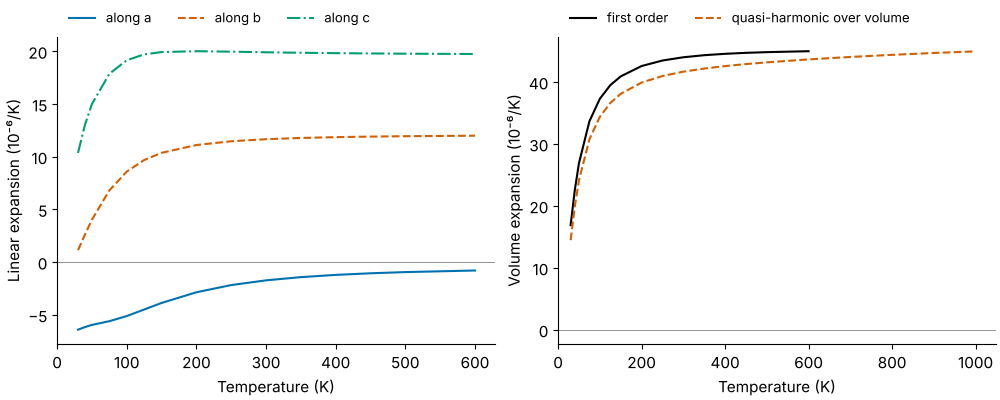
The coefficients of thermal expansion of S6, along the conventional cell's axes to first order (left) and of its volume (right). The first-order curves end before the strain from warming passes 1.7% in the mean or 3% in one direction. The quasi-harmonic curve ends where its least free energy leaves the volumes in the fit, or at 1,000 K.

#### The quasi-harmonic approximation over volume

At each of these volumes the cell's shape and the atoms were relaxed in the static potential, and the phonons were calculated again. Energies are in meV per atom, the static one being measured from the static minimum.

| Change (%) | Volume (Å³/atom) | Static energy | Static pressure (GPa) | Lowest mode (THz) | Mean (THz) | Phonons' free energy at 0 K | 300 K | 600 K | 900 K | In the fit |
| --- | --- | --- | --- | --- | --- | --- | --- | --- | --- | --- |
| −3.5 | 25.008 | 3.92 | 1.454 | 0.05 | 4.013 | 24.89 | −46.36 | −202.94 | −399.50 | yes |
| −2.0 | 25.397 | 1.22 | 0.780 | 0.06 | 3.961 | 24.58 | −47.55 | −205.25 | −402.94 | yes |
| −1.0 | 25.656 | 0.30 | 0.372 | 0.06 | 3.928 | 24.36 | −48.40 | −206.92 | −405.45 | yes |
| 0.0 | 25.915 | 0.00 | 0.000 | 0.20i | 3.895 | 24.16 | −49.18 | −208.40 | −407.63 | yes |
| 1.0 | 26.174 | 0.28 | −0.340 | 0.22i | 3.867 | 23.99 | −49.89 | −209.80 | −409.71 | yes |
| 2.0 | 26.433 | 1.08 | −0.650 | 0.07 | 3.841 | 23.83 | −50.60 | −211.21 | −411.85 | yes |
| 3.5 | 26.822 | 3.18 | −1.065 | 0.07 | 3.804 | 23.60 | −51.55 | −213.07 | −414.63 | yes |
| 5.0 | 27.211 | 6.20 | −1.419 | 0.06 | 3.770 | 23.39 | −52.53 | −215.00 | −417.51 | yes |
| 7.0 | 27.729 | 11.40 | −1.778 | 0.03 | 3.733 | 23.16 | −53.81 | −217.50 | −421.25 | yes |
| 9.5 | 28.377 | 19.29 | −2.104 | 0.62i | 3.693 | 22.91 | −54.35 | −218.13 | −421.81 | no |

Modes that are imaginary or under 0.1 THz are left out of the sums, and take their entropy with them. So the fit uses the longest run of volumes round the static one in which a real lowest mode keeps a third of its frequency, the share that is left out changes by under 0.05%, the cell relaxed, and the results lie on smooth curves.

The static energy is fitted by a third-order Birch–Murnaghan curve, which gives the calculated pressures within 0.03 GPa, and the phonons' free energy by a parabola, which misses it at 300 K by at most 0.055 meV per atom. Their sum F is least at the equilibrium volume. There B = V·∂²F/∂V², α = (∂s/∂V)/B with s the entropy, and Cp = Cv + T·V·B·α².

| T (K) | Volume (Å³/atom) | B (GPa) | α volume (10⁻⁶/K) | The same to first order | Cp (J/(K mol of atoms)) |
| --- | --- | --- | --- | --- | --- |
| 0 | 25.9957 | 35.4 | 0.0 | 0.0 | 0.000 |
| 50 | 26.0107 | 35.2 | 24.1 | 26.9 | 11.375 |
| 75 | 26.0283 | 35.0 | 30.7 | 33.6 | 15.903 |
| 100 | 26.0501 | 34.8 | 34.4 | 37.3 | 18.670 |
| 125 | 26.0732 | 34.6 | 36.6 | 39.5 | 20.422 |
| 150 | 26.0971 | 34.5 | 38.1 | 40.9 | 21.584 |
| 200 | 26.1481 | 34.1 | 39.9 | 42.6 | 22.966 |
| 250 | 26.2011 | 33.7 | 40.9 | 43.4 | 23.724 |
| 300 | 26.2556 | 33.3 | 41.6 | 44.0 | 24.188 |
| 350 | 26.3107 | 33.0 | 42.2 | 44.3 | 24.499 |
| 400 | 26.3664 | 32.6 | 42.5 | 44.5 | 24.723 |
| 450 | 26.4229 | 32.3 | 42.9 | 44.7 | 24.894 |
| 500 | 26.4794 | 31.9 | 43.2 | 44.8 | 25.031 |
| 600 | 26.5950 | 31.2 | 43.6 | 45.0 | 25.244 |
| 700 | 26.7113 | 30.5 | 44.0 | none | 25.410 |
| 800 | 26.8297 | 29.9 | 44.4 | none | 25.551 |
| 900 | 26.9494 | 29.3 | 44.7 | none | 25.675 |
| 1000 | 27.0705 | 28.7 | 44.9 | none | 25.788 |

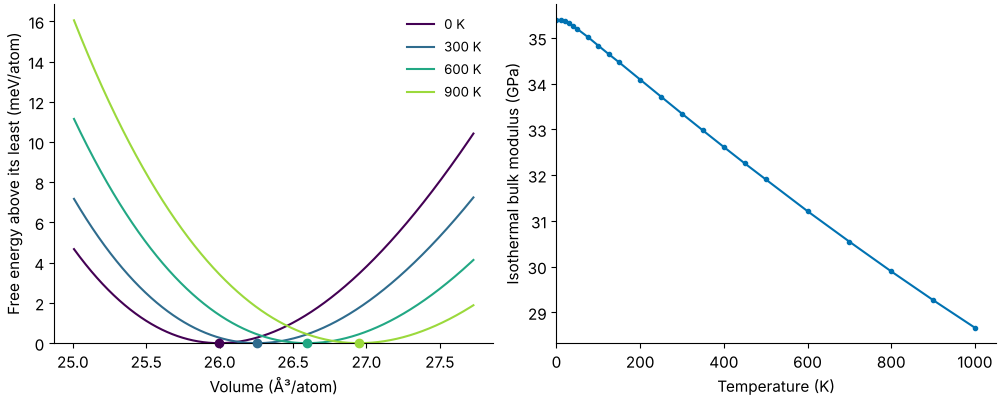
The fitted quasi-harmonic free energy of S6 against volume, each curve measured from its own lowest value, with a dot on each minimum that lies inside the range (left). The bulk modulus is the curvature at the minimum (right).

#### Error bars

The first-order calculation was repeated with a supercell of 168 atoms, a mesh of 14×4×2 and strains of ±1.0%. Its lowest mode is 0.07i THz. At 300 K the two runs give the following.

| Run | α along a (10⁻⁶/K) | along b | along c | α volume | γ = αBV/Cv | Static B (GPa) | Cp (J/(K mol of atoms)) | Entropy (J/(K mol of atoms)) |
| --- | --- | --- | --- | --- | --- | --- | --- | --- |
| Main | −1.74 | 11.65 | 19.90 | 43.97 | 1.02 | 35.54 | 24.49 | 41.84 |
| Repeated | −3.97 | 10.61 | 21.19 | 43.22 | 1.00 | 35.57 | 24.37 | 41.91 |

The fit over volume was repeated without an outer volume.

| Fit | B (GPa) | α volume (10⁻⁶/K) |
| --- | --- | --- |
| All volumes | 33.34 | 41.65 |
| Without the smallest | 33.44 | 41.46 |
| Without the largest | 33.90 | 40.60 |

| Value | Source | Arithmetic | Change |
| --- | --- | --- | --- |
| Volume expansion, first order (10⁻⁶/K) | supercell, mesh and strain | 43.22 − 43.97 | −0.75 |
| Volume expansion, first order (10⁻⁶/K) | the two theories | 41.65 − 43.97 | −2.32 |
| Volume expansion, quasi-harmonic over volume (10⁻⁶/K) | the two theories | 43.97 − 41.65 | 2.32 |
| Volume expansion, quasi-harmonic over volume (10⁻⁶/K) | the fit's range | 40.60 − 41.65 | −1.05 |
| Grüneisen parameter, αBV/Cv | supercell, mesh and strain | 1.00 − 1.02 | −0.02 |
| Grüneisen parameter, αBV/Cv | the two theories | −2.32 × 0.0232, which is BV/Cv in 10⁶ K | −0.05 |
| Cp (J/(K mol of atoms)) | supercell, mesh and strain | 24.37 − 24.49 | −0.12 |
| Cp (J/(K mol of atoms)) | the expansion's bar | 2 × 2.44/96.44 × 0.59, which is Cp − Cv; 96.44 is the sum of the principal expansions without their signs | 0.03 |
| Vibrational entropy (J/(K mol of atoms)) | supercell, mesh and strain | 41.91 − 41.84 | 0.07 |
| Static bulk modulus (GPa) | supercell, mesh and strain | 35.57 − 35.54 | 0.03 |
| Bulk modulus, quasi-harmonic over volume (GPa) | the fit's range | 33.90 − 33.34 | 0.56 |

A value's bar is the root of the sum of the squares of its changes, and at least one in the last place that is printed.

### The polymorph's values

| At 300 K | Value | Error bar | The bar covers |
| --- | --- | --- | --- |
| Volume expansion, first order (10⁻⁶/K) | 44.0 | ±2.4 | supercell, mesh and strain; the two theories |
| Volume expansion, quasi-harmonic over volume (10⁻⁶/K) | 41.6 | ±2.5 | the two theories; the fit's range |
| Grüneisen parameter, αBV/Cv | 1.02 | ±0.05 | supercell, mesh and strain; the two theories |
| Cp (J/(K mol of atoms)) | 24.49 | ±0.12 | supercell, mesh and strain; the expansion's bar |
| Vibrational entropy (J/(K mol of atoms)) | 41.84 | ±0.07 | supercell, mesh and strain |
| Static bulk modulus (GPa) | 35.5 | ±0.1 | supercell, mesh and strain |
| Bulk modulus, quasi-harmonic over volume (GPa) | 33.3 | ±0.6 | the fit's range |
| Cp (J/(g K)) | 0.260 | ±0.001 | supercell, mesh and strain; the expansion's bar |
| Debye temperature of the hot limit, from the mean square frequency (K) | 284 | not calculated | nothing |

The linear expansion of S6 at 300 K, to first order and in 10⁻⁶/K, is:

| Run | Along a | Along b | Along c | Least principal value | Middle | Greatest |
| --- | --- | --- | --- | --- | --- | --- |
| Main | −1.7 | 11.7 | 19.9 | −26.2 | 19.9 | 50.4 |
| Repeated with other settings | −4.0 | 10.6 | 21.2 | −14.9 | 7.2 | 50.9 |

As a test, six supercells were drawn from the harmonic phonons' own distribution of displacements, with zero-point motion. This is the rms force that the harmonic constants miss in them, as a share of the whole, at the first of 100, 300 and 600 K where it passes 40%. A large share need not shift an element's mean frequency much.

| T (K) | All atoms of S6 | F | Mn | As | Te |
| --- | --- | --- | --- | --- | --- |
| 300 | 34% | 35% | 40% | 34% | 32% |
| 600 | 49% | 45% | 46% | 56% | 49% |

No bar covers anharmonicity beyond the quasi-harmonic level or the functional's error. With the force constants interpolated between the supercell's own wave vectors, S6 has imaginary modes down to 0.38i THz, which are left out of any sum that meets them. At q = (−1/2, 0, −1/2) in the conventional cell's reciprocal axes, interpolation gives 0.38i THz, and a supercell that holds that wave vector gives 0.07i THz. That is too slight to show an instability. False softness tends to overstate the atoms' thermal motion, and makes other values that hang on the lowest modes less sure. The potential has no spins, so magnetic order, its heat capacity and its coupling to the lattice are left out. In S6 49% of the rms force at 600 K isn't harmonic, so its values at that temperature and above are rough. For Mn in S6 40% of the rms force isn't harmonic at 300 K, so that element's motion is rough from there. No separate long-range electric term is added to the phonons, so the splitting of longitudinal from transverse optical modes is missing at Γ and rough near it. Values above room temperature assume that the phase survives.

## Inelastic neutron scattering of polymorph S6

The phonons here are calculated in the learned interatomic potential that was used for the structure search.

A neutron that creates a phonon loses that phonon's energy, so the scattering at each momentum transfer Q maps the spectrum. For one mode of angular frequency ω and eigenvector e, the strength is |Σ b·exp(−Q·U·Q/2)·(Q·e)/√m|²·(n + 1)·ħ/(2ω). Σ runs over the primitive cell's N atoms, b is the natural element's coherent scattering length in pymatgen's table, U the atom's mean square displacement, m its mass and n the mode's occupation. The dynamical matrix is taken at Q with the atoms' positions in its phases, so e already holds the phase factor through which the atoms interfere. S(Q, E) is the sum of the strengths in an energy bin, averaged over the directions of Q, and divided by N and by the bin's width. Modes under 0.1 THz are left out.

### Polymorph S6

The phonons are the learned potential's, from a supercell of 252 atoms. In each of 40 shells of Q, 0.25 1/Å thick, 100 vectors were drawn at random. The table gives S(Q, E) in thousandths of fm² per meV and atom, averaged over ranges of Q in 1/Å. Empty rows are skipped. Below the optical modes the scattering comes from few of the vectors, and is the least sure. Warming fills the low modes, but its thermal factor also weakens every one-phonon line, so the warm spectrum can lie under the cold one at high energies.

| Energy (meV) | 20 K, Q 0 to 2 | 20 K, Q 2 to 4 | 20 K, Q 4 to 6 | 20 K, Q 6 to 8 | 20 K, Q 8 to 10 | 300 K, Q 2 to 10 |
| --- | --- | --- | --- | --- | --- | --- |
| 0.0 to 1.3 | 0.8 | 15.4 | 43.0 | 69.9 | 104.5 | 267.9 |
| 1.3 to 2.6 | 1.3 | 24.2 | 48.6 | 100.5 | 153.5 | 316.6 |
| 2.6 to 3.9 | 2.8 | 37.8 | 91.2 | 156.5 | 271.1 | 433.4 |
| 3.9 to 5.2 | 3.9 | 45.5 | 109.0 | 196.9 | 302.4 | 420.6 |
| 5.2 to 6.5 | 4.5 | 47.5 | 119.6 | 225.9 | 329.4 | 398.1 |
| 6.5 to 7.8 | 5.0 | 46.8 | 122.4 | 214.7 | 326.4 | 343.2 |
| 7.8 to 9.0 | 4.8 | 38.5 | 103.8 | 186.5 | 274.6 | 260.3 |
| 9.0 to 10.3 | 4.8 | 35.5 | 98.6 | 166.6 | 253.7 | 215.6 |
| 10.3 to 11.6 | 4.4 | 28.6 | 75.0 | 130.6 | 204.6 | 153.4 |
| 11.6 to 12.9 | 3.7 | 24.9 | 65.9 | 121.2 | 184.4 | 128.0 |
| 12.9 to 14.2 | 2.4 | 14.8 | 38.0 | 70.0 | 105.9 | 66.4 |
| 14.2 to 15.5 | 2.8 | 17.7 | 48.3 | 89.7 | 123.9 | 76.4 |
| 15.5 to 16.8 | 2.0 | 11.7 | 34.9 | 62.3 | 88.9 | 50.9 |
| 16.8 to 18.1 | 3.1 | 16.6 | 44.6 | 79.6 | 121.6 | 64.5 |
| 18.1 to 19.4 | 2.7 | 16.2 | 40.4 | 75.9 | 112.5 | 57.7 |
| 19.4 to 20.7 | 3.1 | 20.1 | 50.6 | 88.7 | 141.6 | 69.7 |
| 20.7 to 22.0 | 3.6 | 24.2 | 60.5 | 106.7 | 164.5 | 80.3 |
| 22.0 to 23.3 | 2.6 | 13.4 | 36.9 | 62.1 | 90.8 | 42.2 |
| 23.3 to 24.5 | 2.5 | 11.0 | 31.2 | 55.4 | 83.2 | 37.8 |
| 24.5 to 25.8 | 1.0 | 6.3 | 16.6 | 33.1 | 41.1 | 21.0 |
| 25.8 to 27.1 | 1.3 | 7.4 | 19.7 | 34.4 | 49.8 | 22.5 |
| 27.1 to 28.4 | 0.5 | 5.0 | 12.3 | 21.4 | 30.9 | 14.3 |
| 28.4 to 29.7 | 0.9 | 6.7 | 19.4 | 35.0 | 47.2 | 20.4 |
| 29.7 to 31.0 | 0.7 | 6.2 | 17.0 | 28.9 | 40.7 | 18.1 |
| 31.0 to 32.3 | 1.0 | 8.4 | 18.8 | 31.8 | 48.8 | 20.7 |
| 32.3 to 33.6 | 0.3 | 3.1 | 8.2 | 16.6 | 20.8 | 9.1 |
| 33.6 to 34.9 | 0.3 | 2.5 | 5.8 | 10.1 | 15.2 | 6.2 |
| 34.9 to 36.2 | 0.2 | 1.6 | 3.1 | 5.8 | 8.5 | 3.4 |
| 38.8 to 40.1 | 0.0 | 0.3 | 0.6 | 1.5 | 1.2 | 0.7 |
| 40.1 to 41.3 | 0.0 | 0.8 | 1.2 | 2.3 | 3.9 | 1.5 |
| 41.3 to 42.6 | 0.1 | 1.1 | 2.1 | 3.8 | 5.1 | 2.2 |
| 42.6 to 43.9 | 0.2 | 2.1 | 3.7 | 7.4 | 11.5 | 4.5 |
| 43.9 to 45.2 | 0.2 | 1.8 | 4.8 | 9.0 | 12.0 | 5.1 |
| 45.2 to 46.5 | 0.4 | 3.0 | 7.9 | 14.0 | 19.4 | 8.0 |
| 46.5 to 47.8 | 0.5 | 3.0 | 8.6 | 13.3 | 20.7 | 8.3 |
| 47.8 to 49.1 | 1.4 | 7.4 | 17.7 | 33.2 | 47.0 | 18.8 |
| 49.1 to 50.4 | 0.8 | 4.2 | 8.6 | 17.5 | 25.7 | 10.1 |

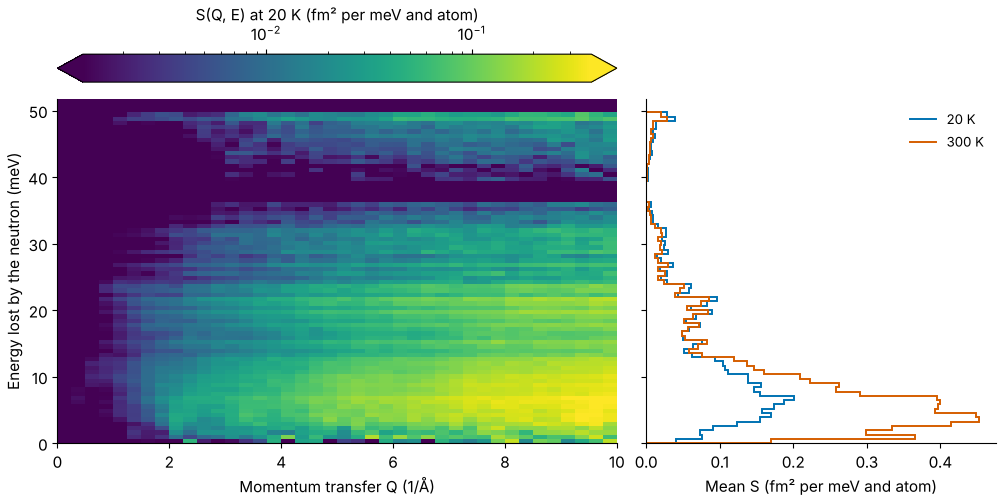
The coherent one-phonon scattering by a powder of S6 at 20 K (left, on a logarithmic scale), and its mean over Q from 2 to 10 1/Å at two temperatures (right). The speckle comes from sampling 100 vectors in each shell of Q.

These are the peaks of the mean spectrum at 20 K. A peak is a bin, 0.65 meV wide, that stands over three combined standard errors above the dip between it and any higher one. The search starts after the first bin that lies wholly above 0.1 THz, and at most the ten highest are listed.

| Energy (meV) | THz | S (fm² per meV and atom) | Standard error of S over ten batches of directions |
| --- | --- | --- | --- |
| 6.8 | 1.64 | 0.2007 | ±0.0027 |
| 8.7 | 2.11 | 0.1557 | ±0.0024 |
| 15.2 | 3.67 | 0.0761 | ±0.0013 |
| 17.8 | 4.30 | 0.0737 | ±0.0009 |
| 19.7 | 4.76 | 0.0900 | ±0.0015 |
| 21.6 | 5.23 | 0.0957 | ±0.0028 |
| 23.6 | 5.70 | 0.0615 | ±0.0018 |
| 26.8 | 6.48 | 0.0365 | ±0.0010 |
| 28.7 | 6.95 | 0.0296 | ±0.0010 |
| 48.8 | 11.79 | 0.0393 | ±0.0014 |

### Limits

As a test, six supercells were drawn from the harmonic phonons' own distribution of displacements, with zero-point motion. This is the rms force that the harmonic constants miss in them, as a share of the whole, at the first of 100, 300 and 600 K where it passes 40%. A large share need not shift an element's mean frequency much.

| T (K) | All atoms of S6 | F | Mn | As | Te |
| --- | --- | --- | --- | --- | --- |
| 300 | 34% | 35% | 40% | 34% | 32% |
| 600 | 49% | 45% | 46% | 56% | 49% |

The bars cover the sampling alone. Incoherent scattering, absorption, scattering by several phonons and the modes' widths are left out, as is which Q and E an instrument can reach. With the force constants interpolated between the supercell's own wave vectors, S6 has imaginary modes down to 0.38i THz, which are left out of any sum that meets them. At q = (−1/2, 0, −1/2) in the conventional cell's reciprocal axes, interpolation gives 0.38i THz, and a supercell that holds that wave vector gives 0.07i THz. That is too slight to show an instability. False softness tends to overstate the atoms' thermal motion, and makes other values that hang on the lowest modes less sure. In S6 49% of the rms force at 600 K isn't harmonic, so its values at that temperature and above are rough. For Mn in S6 40% of the rms force isn't harmonic at 300 K, so that element's motion is rough from there. No separate long-range electric term is added to the phonons, so the splitting of longitudinal from transverse optical modes is missing at Γ and rough near it. The potential has no spins, and magnetic scattering is left out.

## Powder patterns and thermal motion of polymorph S6

DFT here is VASP in r²SCAN+rVV10.

The phonons here are calculated in the learned interatomic potential that was used for the structure search.

A powder pattern is how a laboratory would recognise the phase. The lines' places follow from the cell by Bragg's law, λ = 2d sin θ, and their strengths from the structure factor F = Σ f·exp(−2π² g·U·g)·exp(2πi g·r), summed over the atoms. Here g is the reciprocal vector of length 1/d, r an atom's place, U its tensor of mean square displacements, and f its scattering strength. For X-rays f starts at the atomic number and falls with sin θ/λ, and for neutrons it's a fixed length, which doesn't grow with the atomic number. Both come from standard tables for neutral, natural atoms. The wavelength is set to λ = 1.5406 Å (copper Kα₁) throughout.

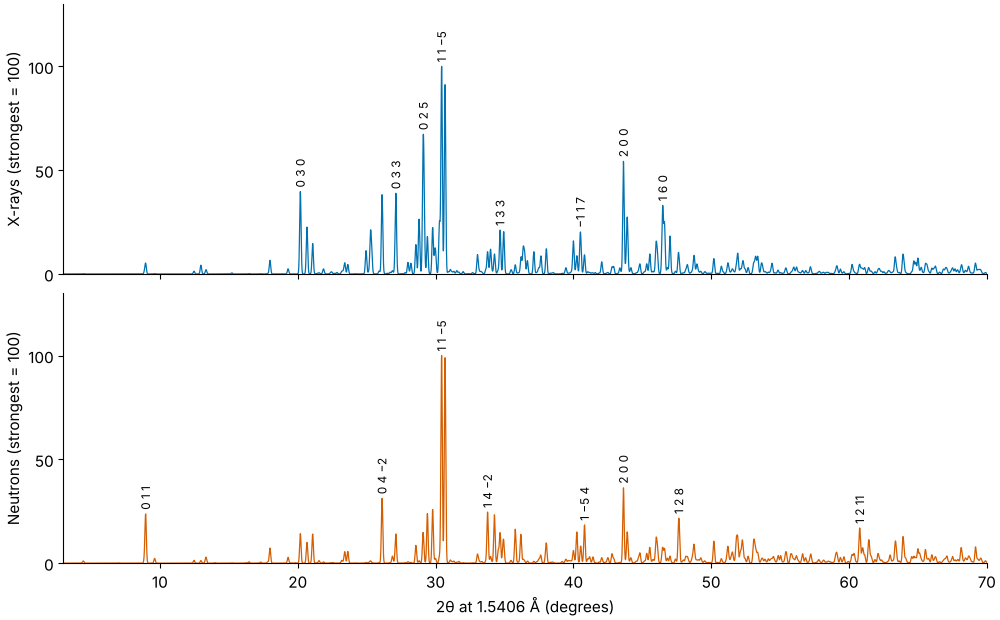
The calculated powder pattern of S6, for X-rays (top) and neutrons (bottom). Lines are given a full width of 0.12°, and some strong peaks are labelled, in the conventional cell of S6, by the reflection that adds the most at their top.

### Polymorph S6

DFT's static cell, in P1, has a = 4.145, b = 13.617 and c = 20.499 Å, with α = 106.1°, β = 90.1° and γ = 90.1°. The thermal strain comes from the learned potential's phonons in twelve strained cells. To first order it is the elastic compliance times Σ E·γ/V, where E is a mode's energy with its zero-point part, γ its Grüneisen tensor and V the volume. At 300 K that gives 0.03%, 0.38% and 0.58% along a, b and c. The cell then has a = 4.146, b = 13.670 and c = 20.621 Å, with α = 105.3°, β = 90.4° and γ = 89.2°, which is 1.4% larger in volume. The fractional coordinates are left as DFT's.

#### Thermal motion

An atom of mass m has U = Σ E·e·e*/(m·ω²), averaged over the mesh's wave vectors and summed over the branches, where E is a mode's energy with its zero-point part and e the atom's part of its eigenvector. These come from the learned potential's harmonic phonons, on a mesh of 18×6×4. A finite mesh misses a little of the longest waves' motion. At 300 K the distinct sites have the following, in Å², with B = 8π²U for the mean.

| Element and Wyckoff letter | x | y | z | Least U | Middle | Greatest | Mean U | B |
| --- | --- | --- | --- | --- | --- | --- | --- | --- |
| F a | 0.0307 | 0.6923 | 0.7014 | 0.0094 | 0.0163 | 0.0210 | 0.0156 | 1.23 |
| F a | 0.5273 | 0.6069 | 0.7508 | 0.0093 | 0.0175 | 0.0208 | 0.0159 | 1.25 |
| F a | 0.0182 | 0.0170 | 0.3682 | 0.0093 | 0.0156 | 0.0204 | 0.0151 | 1.19 |
| F a | 0.5234 | 0.9306 | 0.4182 | 0.0093 | 0.0163 | 0.0212 | 0.0156 | 1.23 |
| F a | 0.0343 | 0.3437 | 0.0333 | 0.0095 | 0.0167 | 0.0207 | 0.0156 | 1.23 |
| F a | 0.5357 | 0.2645 | 0.0838 | 0.0100 | 0.0156 | 0.0247 | 0.0168 | 1.32 |
| Mn a | 0.5305 | 0.7086 | 0.6839 | 0.0094 | 0.0151 | 0.0217 | 0.0154 | 1.22 |
| Mn a | 0.0272 | 0.5903 | 0.7672 | 0.0096 | 0.0146 | 0.0195 | 0.0145 | 1.15 |
| Mn a | 0.5208 | 0.0310 | 0.3514 | 0.0094 | 0.0142 | 0.0200 | 0.0145 | 1.15 |
| Mn a | 0.0232 | 0.9220 | 0.4371 | 0.0093 | 0.0137 | 0.0256 | 0.0162 | 1.28 |
| Mn a | 0.5354 | 0.3615 | 0.0166 | 0.0096 | 0.0142 | 0.0199 | 0.0146 | 1.15 |
| Mn a | 0.0375 | 0.2496 | 0.1045 | 0.0102 | 0.0141 | 0.0298 | 0.0180 | 1.42 |
| As a | 0.0290 | 0.9525 | 0.7363 | 0.0121 | 0.0134 | 0.0189 | 0.0148 | 1.17 |
| As a | 0.0146 | 0.1414 | 0.7854 | 0.0124 | 0.0161 | 0.0321 | 0.0202 | 1.59 |
| As a | 0.0312 | 0.2570 | 0.3933 | 0.0110 | 0.0126 | 0.0163 | 0.0133 | 1.05 |
| As a | 0.5031 | 0.4573 | 0.3188 | 0.0139 | 0.0352 | 0.1217 | 0.0569 | 4.49 |
| As a | 0.0404 | 0.5911 | 0.0577 | 0.0121 | 0.0139 | 0.0184 | 0.0148 | 1.17 |
| As a | 0.5630 | 0.7799 | 0.9760 | 0.0139 | 0.0185 | 0.0244 | 0.0189 | 1.50 |
| Te a | 0.5328 | 0.8516 | 0.6006 | 0.0145 | 0.0178 | 0.0188 | 0.0170 | 1.35 |
| Te a | 0.0388 | 0.7715 | 0.8784 | 0.0111 | 0.0128 | 0.0173 | 0.0137 | 1.08 |
| Te a | 0.5513 | 0.1324 | 0.6882 | 0.0133 | 0.0151 | 0.0205 | 0.0163 | 1.29 |
| Te a | 0.5451 | 0.5318 | 0.5688 | 0.0139 | 0.0144 | 0.0258 | 0.0181 | 1.43 |
| Te a | 0.0234 | 0.4302 | 0.6272 | 0.0121 | 0.0136 | 0.0202 | 0.0153 | 1.21 |
| Te a | 0.5229 | 0.6612 | 0.3736 | 0.0126 | 0.0133 | 0.0237 | 0.0166 | 1.31 |
| Te a | 0.0312 | 0.7571 | 0.5016 | 0.0125 | 0.0207 | 0.0304 | 0.0212 | 1.67 |
| Te a | 0.5345 | 0.8895 | 0.8032 | 0.0121 | 0.0130 | 0.0165 | 0.0139 | 1.09 |
| Te a | 0.4630 | 0.1942 | 0.2859 | 0.0119 | 0.0143 | 0.0167 | 0.0143 | 1.13 |
| Te a | 0.0419 | 0.1051 | 0.5471 | 0.0121 | 0.0142 | 0.0207 | 0.0157 | 1.24 |
| Te a | 0.0464 | 0.4539 | 0.4162 | 0.0114 | 0.0134 | 0.0160 | 0.0136 | 1.08 |
| Te a | 0.5234 | 0.8597 | 0.2352 | 0.0128 | 0.0137 | 0.0222 | 0.0162 | 1.28 |
| Te a | 0.0252 | 0.7606 | 0.2948 | 0.0121 | 0.0137 | 0.0221 | 0.0160 | 1.26 |
| Te a | 0.5466 | 0.9824 | 0.0366 | 0.0122 | 0.0155 | 0.0173 | 0.0150 | 1.19 |
| Te a | 0.0178 | 0.1047 | 0.1797 | 0.0131 | 0.0158 | 0.0177 | 0.0155 | 1.23 |
| Te a | 0.4834 | 0.2013 | 0.4766 | 0.0120 | 0.0129 | 0.0169 | 0.0139 | 1.10 |
| Te a | 0.4825 | 0.5161 | 0.9426 | 0.0139 | 0.0170 | 0.0187 | 0.0165 | 1.31 |
| Te a | 0.0450 | 0.4404 | 0.2137 | 0.0117 | 0.0134 | 0.0201 | 0.0151 | 1.19 |
| Te a | 0.0416 | 0.7878 | 0.0801 | 0.0112 | 0.0134 | 0.0215 | 0.0154 | 1.21 |
| Te a | 0.5541 | 0.1826 | 0.9000 | 0.0119 | 0.0127 | 0.0161 | 0.0135 | 1.07 |
| Te a | 0.0188 | 0.0751 | 0.9652 | 0.0129 | 0.0154 | 0.0196 | 0.0160 | 1.26 |
| Te a | 0.5400 | 0.3446 | 0.7118 | 0.0134 | 0.0141 | 0.0160 | 0.0145 | 1.14 |
| Te a | 0.0019 | 0.4331 | 0.8388 | 0.0123 | 0.0191 | 0.0211 | 0.0175 | 1.38 |
| Te a | 0.5083 | 0.5440 | 0.1365 | 0.0130 | 0.0146 | 0.0292 | 0.0190 | 1.50 |

| T (K) | Mean U of F | Mean U of Mn | Mean U of As | Mean U of Te |
| --- | --- | --- | --- | --- |
| 0 | 0.0044 | 0.0026 | 0.0024 | 0.0018 |
| 100 | 0.0068 | 0.0058 | 0.0082 | 0.0055 |
| 200 | 0.0110 | 0.0106 | 0.0156 | 0.0106 |
| 300 | 0.0158 | 0.0156 | 0.0232 | 0.0158 |
| 400 | 0.0206 | 0.0206 | 0.0308 | 0.0210 |
| 600 | 0.0305 | 0.0308 | 0.0461 | 0.0315 |
| 900 | 0.0454 | 0.0460 | 0.0690 | 0.0472 |

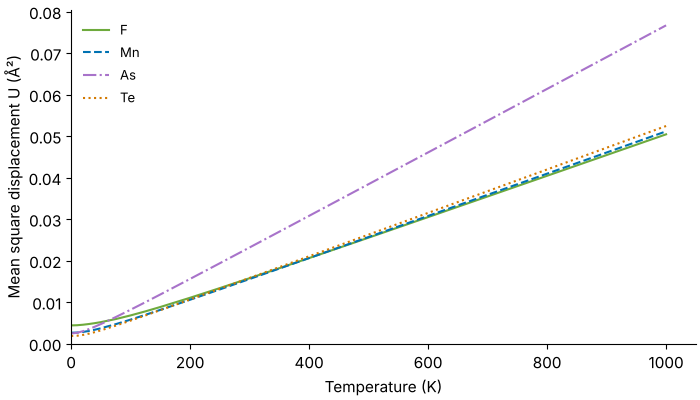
The harmonic mean square displacement along one direction in S6, averaged over directions and over each element's atoms. What remains at 0 K is zero-point motion.

#### The strongest X-ray line, worked through

For 1 −1 5, d = 2.9111 Å, so 2θ = 30.69° and sin θ/λ = 0.1718 per Å. Each element's sum is over its atoms in the calculated cell of 42, and holds their phases and thermal factors.

| Element | f (electrons) | Sum, real part | Imaginary part |
| --- | --- | --- | --- |
| F | 7.20 | 0.490 | −5.011 |
| Mn | 19.98 | −0.687 | 5.705 |
| As | 27.37 | −0.806 | −5.274 |
| Te | 43.41 | −2.277 | −20.849 |

Adding f times each sum gives |F| = 980.3 electrons. The line's strength is |F|² times the number of equivalent reflections, 2, times the Lorentz and polarisation factor (1 + cos²2θ)/(sin²θ·cos θ) = 25.8. Neutrons have the same form without the factor 1 + cos²2θ.

#### Lines

From 2θ = 3.1° to 70°, 256 distinct reflections reach 1% of the strongest for X-rays or for neutrons. These are the 150 strongest. Reflections that overlap are listed apart.

| h k l | d (Å) | 2θ (°) | Equivalents | X-ray F (electrons) | X-ray strength (strongest = 100) | Neutron F (fm) | Neutron strength (strongest = 100) |
| --- | --- | --- | --- | --- | --- | --- | --- |
| 0 1 1 | 9.8564 | 8.96 | 2 | 64.5 | 5.5 | 29.9 | 23.5 |
| 0 2 −1 | 6.8175 | 12.98 | 2 | 86.3 | 4.6 | 10.0 | 1.3 |
| 0 0 3 | 6.6299 | 13.34 | 2 | 61.5 | 2.2 | 15.4 | 2.8 |
| 0 2 2 | 4.9282 | 17.98 | 2 | 150.6 | 7.2 | 33.3 | 7.3 |
| 0 2 −4 | 4.5952 | 19.30 | 2 | 99.5 | 2.7 | 22.2 | 2.8 |
| 0 3 0 | 4.3947 | 20.19 | 2 | 416.2 | 43.5 | 52.2 | 14.4 |
| 0 1 4 | 4.2934 | 20.67 | 2 | 321.6 | 24.7 | 44.8 | 10.1 |
| 0 3 −3 | 4.2102 | 21.08 | 2 | 264.6 | 16.1 | 54.1 | 14.2 |
| 1 1 −2 | 3.7964 | 23.41 | 2 | 175.4 | 5.7 | 37.1 | 5.5 |
| 1 −1 2 | 3.7614 | 23.63 | 2 | 166.1 | 5.0 | 38.3 | 5.7 |
| 1 2 −1 | 3.5648 | 24.96 | 2 | 274.8 | 12.2 | 9.0 | 0.3 |
| 1 0 −3 | 3.5209 | 25.27 | 2 | 276.7 | 12.0 | 7.5 | 0.2 |
| 1 −2 1 | 3.5196 | 25.28 | 2 | 225.3 | 8.0 | 15.7 | 0.8 |
| 1 0 3 | 3.5089 | 25.36 | 2 | 259.8 | 10.5 | 6.4 | 0.1 |
| 0 4 −2 | 3.4088 | 26.12 | 2 | 533.6 | 41.8 | 99.1 | 31.5 |
| 0 0 6 | 3.3149 | 26.87 | 2 | 107.8 | 1.6 | 33.2 | 3.3 |
| 0 3 3 | 3.2855 | 27.12 | 2 | 553.7 | 41.5 | 68.3 | 13.9 |
| 1 2 2 | 3.1842 | 28.00 | 2 | 213.3 | 5.8 | 12.9 | 0.5 |
| −1 2 2 | 3.1606 | 28.21 | 2 | 213.1 | 5.7 | 11.4 | 0.4 |
| 0 4 1 | 3.1215 | 28.57 | 2 | 357.6 | 15.5 | 56.6 | 8.7 |
| 1 2 −4 | 3.0971 | 28.80 | 2 | 492.6 | 28.9 | 21.2 | 1.2 |
| 0 2 5 | 3.0666 | 29.10 | 2 | 675.9 | 53.3 | 73.3 | 14.1 |
| 0 3 −6 | 3.0635 | 29.13 | 2 | 228.3 | 6.1 | 13.1 | 0.4 |
| 1 −2 4 | 3.0593 | 29.17 | 2 | 514.2 | 30.7 | 18.1 | 0.8 |
| 1 3 0 | 3.0347 | 29.41 | 2 | 410.6 | 19.2 | 96.9 | 24.0 |
| 1 −3 0 | 2.9967 | 29.79 | 2 | 468.3 | 24.3 | 102.2 | 26.1 |
| 1 1 4 | 2.9834 | 29.93 | 2 | 194.7 | 4.2 | 10.7 | 0.3 |
| −1 1 4 | 2.9810 | 29.95 | 2 | 207.7 | 4.7 | 14.2 | 0.5 |
| 1 3 −3 | 2.9756 | 30.01 | 2 | 278.0 | 8.4 | 27.6 | 1.9 |
| 0 4 −5 | 2.9489 | 30.28 | 2 | 495.9 | 26.3 | 35.1 | 3.0 |
| 1 1 −5 | 2.9342 | 30.44 | 2 | 968.1 | 99.2 | 203.4 | 99.3 |
| 1 −3 3 | 2.9327 | 30.46 | 2 | 292.5 | 9.0 | 24.0 | 1.4 |
| 1 −1 5 | 2.9111 | 30.69 | 2 | 980.3 | 100.0 | 205.7 | 100.0 |
| 0 5 −1 | 2.7087 | 33.04 | 2 | 336.8 | 10.1 | 45.7 | 4.3 |
| 1 4 −2 | 2.6517 | 33.78 | 2 | 365.8 | 11.3 | 111.6 | 24.6 |
| 0 5 −4 | 2.6350 | 34.00 | 2 | 363.7 | 11.0 | 36.2 | 2.6 |
| 1 −4 2 | 2.6146 | 34.27 | 2 | 334.9 | 9.2 | 108.2 | 22.5 |
| 1 0 −6 | 2.5938 | 34.55 | 2 | 93.3 | 0.7 | 54.9 | 5.7 |
| 1 3 3 | 2.5844 | 34.68 | 2 | 537.0 | 23.0 | 68.7 | 8.9 |
| 1 0 6 | 2.5841 | 34.69 | 2 | 16.6 | 0.0 | 54.6 | 5.6 |
| 0 1 −8 | 2.5697 | 34.89 | 2 | 133.8 | 1.4 | 54.1 | 5.5 |
| −1 3 3 | 2.5654 | 34.95 | 2 | 518.2 | 21.1 | 66.1 | 8.1 |
| 1 4 1 | 2.5073 | 35.78 | 2 | 252.8 | 4.8 | 96.3 | 16.5 |
| −1 4 1 | 2.4801 | 36.19 | 2 | 177.5 | 2.3 | 89.5 | 14.0 |
| 1 3 −6 | 2.4784 | 36.22 | 2 | 306.8 | 6.8 | 1.8 | 0.0 |
| 1 2 5 | 2.4688 | 36.36 | 2 | 418.6 | 12.6 | 31.9 | 1.8 |
| −1 2 5 | 2.4619 | 36.47 | 2 | 347.7 | 8.6 | 20.5 | 0.7 |
| 1 −3 6 | 2.4493 | 36.66 | 2 | 298.0 | 6.3 | 15.6 | 0.4 |
| 1 4 −5 | 2.4191 | 37.13 | 2 | 413.3 | 11.7 | 23.2 | 0.9 |
| 1 2 −7 | 2.3883 | 37.63 | 2 | 36.9 | 0.1 | 42.9 | 3.0 |
| 1 −4 5 | 2.3871 | 37.65 | 2 | 365.2 | 8.9 | 18.7 | 0.6 |
| 0 3 6 | 2.3636 | 38.04 | 2 | 450.6 | 13.2 | 74.3 | 8.8 |
| 1 5 −1 | 2.2817 | 39.46 | 2 | 209.4 | 2.6 | 30.5 | 1.4 |
| 1 −5 1 | 2.2537 | 39.97 | 2 | 266.9 | 4.2 | 26.0 | 1.0 |
| 0 5 −7 | 2.2516 | 40.01 | 2 | 481.5 | 13.5 | 58.2 | 4.9 |
| 1 5 −4 | 2.2387 | 40.25 | 2 | 390.1 | 8.7 | 101.9 | 14.9 |
| −1 1 7 | 2.2266 | 40.48 | 2 | 392.9 | 8.8 | 12.5 | 0.2 |
| 1 1 7 | 2.2245 | 40.52 | 2 | 354.1 | 7.1 | 5.2 | 0.0 |
| 0 3 −9 | 2.2239 | 40.53 | 2 | 367.4 | 7.6 | 72.8 | 7.5 |
| 0 0 9 | 2.2100 | 40.80 | 2 | 103.2 | 0.6 | 49.0 | 3.4 |
| 1 −5 4 | 2.2092 | 40.81 | 2 | 397.6 | 8.8 | 103.3 | 14.9 |
| 1 1 −8 | 2.1904 | 41.18 | 2 | 119.2 | 0.8 | 47.0 | 3.0 |
| 1 −1 8 | 2.1779 | 41.43 | 2 | 86.4 | 0.4 | 46.7 | 3.0 |
| 0 2 8 | 2.1467 | 42.06 | 2 | 329.2 | 5.7 | 43.5 | 2.5 |
| −1 4 4 | 2.1112 | 42.80 | 2 | 206.6 | 2.1 | 50.1 | 3.2 |
| 0 6 −6 | 2.1051 | 42.93 | 2 | 265.3 | 3.5 | 39.4 | 2.0 |
| 1 5 2 | 2.0845 | 43.37 | 2 | 250.1 | 3.0 | 15.2 | 0.3 |
| 2 0 0 | 2.0727 | 43.63 | 2 | 1111.8 | 59.3 | 171.2 | 36.5 |
| −1 5 2 | 2.0656 | 43.79 | 2 | 264.4 | 3.3 | 17.3 | 0.4 |
| 0 2 −10 | 2.0605 | 43.91 | 2 | 783.2 | 29.0 | 108.8 | 14.6 |
| 1 4 −8 | 2.0202 | 44.83 | 2 | 332.1 | 5.0 | 62.7 | 4.7 |
| 1 −4 8 | 1.9992 | 45.33 | 2 | 345.9 | 5.3 | 63.5 | 4.7 |
| 1 5 −7 | 1.9901 | 45.54 | 2 | 418.3 | 7.6 | 68.8 | 5.5 |
| 0 5 5 | 1.9713 | 46.00 | 2 | 577.6 | 14.2 | 96.2 | 10.5 |
| 1 −5 7 | 1.9672 | 46.10 | 2 | 411.6 | 7.2 | 70.0 | 5.5 |
| 1 0 −9 | 1.9532 | 46.45 | 2 | 540.8 | 12.2 | 40.7 | 1.8 |
| 1 6 0 | 1.9517 | 46.49 | 2 | 732.4 | 22.3 | 59.3 | 3.9 |
| 1 0 9 | 1.9471 | 46.61 | 2 | 570.9 | 13.5 | 43.8 | 2.1 |
| 0 7 −2 | 1.9468 | 46.62 | 2 | 517.6 | 11.1 | 58.5 | 3.8 |
| 0 6 3 | 1.9386 | 46.83 | 2 | 282.7 | 3.3 | 46.8 | 2.4 |
| 1 −6 0 | 1.9314 | 47.01 | 2 | 701.5 | 20.0 | 54.8 | 3.3 |
| 0 7 −5 | 1.9081 | 47.62 | 2 | 477.6 | 9.0 | 83.8 | 7.5 |
| 1 2 8 | 1.9069 | 47.65 | 2 | 194.2 | 1.5 | 87.2 | 8.1 |
| −1 2 8 | 1.9056 | 47.68 | 2 | 185.4 | 1.4 | 86.2 | 7.9 |
| 1 6 −6 | 1.8880 | 48.16 | 2 | 222.0 | 1.9 | 52.2 | 2.9 |
| 2 3 0 | 1.8839 | 48.27 | 2 | 340.4 | 4.4 | 51.1 | 2.7 |
| 2 1 4 | 1.8672 | 48.73 | 2 | 281.2 | 3.0 | 48.3 | 2.4 |
| 1 −6 6 | 1.8660 | 48.76 | 2 | 296.8 | 3.3 | 63.2 | 4.1 |
| 0 1 −11 | 1.8586 | 48.97 | 2 | 363.2 | 4.9 | 35.5 | 1.3 |
| 0 6 −9 | 1.8161 | 50.19 | 2 | 479.6 | 8.0 | 104.3 | 10.7 |
| 0 4 −11 | 1.7979 | 50.74 | 2 | 343.5 | 4.0 | 47.3 | 2.2 |
| 2 4 −2 | 1.7824 | 51.21 | 2 | 391.6 | 5.1 | 88.5 | 7.4 |
| 1 7 −2 | 1.7716 | 51.55 | 2 | 237.5 | 1.9 | 67.6 | 4.3 |
| 1 6 3 | 1.7629 | 51.82 | 2 | 322.9 | 3.4 | 103.9 | 10.0 |
| 2 −4 2 | 1.7598 | 51.92 | 2 | 373.7 | 4.5 | 87.5 | 7.1 |
| 2 3 3 | 1.7590 | 51.94 | 2 | 428.0 | 5.9 | 65.0 | 3.9 |
| 1 −7 2 | 1.7529 | 52.14 | 2 | 230.0 | 1.7 | 65.0 | 3.9 |
| −1 6 3 | 1.7493 | 52.25 | 2 | 311.0 | 3.1 | 101.5 | 9.5 |
| −2 3 3 | 1.7471 | 52.32 | 2 | 413.0 | 5.4 | 63.5 | 3.7 |
| −1 1 10 | 1.7242 | 53.07 | 2 | 328.7 | 3.3 | 89.2 | 7.1 |
| 1 1 10 | 1.7218 | 53.15 | 2 | 294.3 | 2.7 | 83.6 | 6.2 |
| 2 2 5 | 1.7196 | 53.23 | 2 | 469.3 | 6.7 | 62.0 | 3.4 |
| −2 2 5 | 1.7149 | 53.38 | 2 | 536.1 | 8.7 | 71.6 | 4.5 |
| 2 4 −5 | 1.7071 | 53.65 | 2 | 320.7 | 3.1 | 23.0 | 0.5 |
| 0 8 −4 | 1.7044 | 53.74 | 2 | 313.0 | 2.9 | 44.6 | 1.7 |
| 2 −4 5 | 1.6846 | 54.42 | 2 | 424.1 | 5.2 | 41.6 | 1.5 |
| 1 7 1 | 1.6818 | 54.52 | 2 | 93.5 | 0.3 | 57.9 | 2.9 |
| 1 6 −9 | 1.6718 | 54.87 | 2 | 165.6 | 0.8 | 55.5 | 2.6 |
| −1 7 1 | 1.6670 | 55.04 | 2 | 104.1 | 0.3 | 61.7 | 3.2 |
| 0 0 12 | 1.6575 | 55.39 | 2 | 193.6 | 1.0 | 57.7 | 2.8 |
| 1 3 9 | 1.6473 | 55.76 | 2 | 102.7 | 0.3 | 61.1 | 3.1 |
| 2 5 −4 | 1.6408 | 56.00 | 2 | 315.7 | 2.7 | 39.6 | 1.3 |
| 2 −5 1 | 1.6355 | 56.20 | 2 | 337.8 | 3.1 | 54.9 | 2.5 |
| 0 8 −7 | 1.6236 | 56.65 | 2 | 193.0 | 1.0 | 65.5 | 3.5 |
| 0 5 8 | 1.6093 | 57.19 | 2 | 351.5 | 3.2 | 48.5 | 1.9 |
| 1 8 −1 | 1.5636 | 59.03 | 2 | 220.3 | 1.2 | 62.8 | 3.0 |
| 2 3 6 | 1.5615 | 59.12 | 2 | 375.0 | 3.4 | 73.8 | 4.1 |
| 1 −8 1 | 1.5493 | 59.63 | 2 | 190.6 | 0.9 | 59.6 | 2.6 |
| 2 5 −7 | 1.5355 | 60.22 | 2 | 423.5 | 4.1 | 61.4 | 2.8 |
| 0 6 −12 | 1.5317 | 60.38 | 2 | 127.5 | 0.4 | 66.1 | 3.2 |
| 2 3 −9 | 1.5241 | 60.72 | 2 | 315.9 | 2.3 | 66.7 | 3.2 |
| −1 2 11 | 1.5228 | 60.78 | 2 | 269.3 | 1.6 | 99.6 | 7.2 |
| 1 2 11 | 1.5224 | 60.79 | 2 | 305.3 | 2.1 | 105.4 | 8.0 |
| 1 8 −7 | 1.5193 | 60.93 | 2 | 201.0 | 0.9 | 60.3 | 2.6 |
| 1 7 4 | 1.5179 | 60.99 | 2 | 78.8 | 0.1 | 63.5 | 2.9 |
| 2 −5 7 | 1.5146 | 61.14 | 2 | 352.4 | 2.8 | 50.5 | 1.8 |
| 2 −3 9 | 1.5086 | 61.41 | 2 | 306.2 | 2.1 | 71.3 | 3.6 |
| 0 5 −13 | 1.5072 | 61.47 | 2 | 235.5 | 1.2 | 91.2 | 5.9 |
| 0 9 −6 | 1.4935 | 62.10 | 2 | 239.4 | 1.2 | 71.1 | 3.5 |
| 0 8 −10 | 1.4745 | 62.99 | 2 | 88.6 | 0.2 | 67.1 | 3.1 |
| 2 2 −10 | 1.4671 | 63.34 | 2 | 593.1 | 7.3 | 92.6 | 5.8 |
| 1 8 2 | 1.4662 | 63.39 | 2 | 123.9 | 0.3 | 76.1 | 3.9 |
| 0 9 0 | 1.4649 | 63.45 | 2 | 332.2 | 2.3 | 62.8 | 2.7 |
| 2 −2 10 | 1.4555 | 63.91 | 2 | 625.1 | 7.9 | 102.2 | 7.0 |
| −1 8 2 | 1.4552 | 63.92 | 2 | 139.3 | 0.4 | 76.6 | 3.9 |
| 0 1 −14 | 1.4540 | 63.98 | 2 | 458.4 | 4.3 | 75.1 | 3.8 |
| 1 6 −12 | 1.4426 | 64.55 | 2 | 231.6 | 1.1 | 67.1 | 3.0 |
| 1 4 10 | 1.4395 | 64.70 | 2 | 555.3 | 6.1 | 60.9 | 2.4 |
| −1 4 10 | 1.4367 | 64.84 | 2 | 519.8 | 5.3 | 54.5 | 2.0 |
| 2 5 5 | 1.4338 | 64.99 | 2 | 488.0 | 4.7 | 92.0 | 5.6 |
| 1 7 −11 | 1.4333 | 65.02 | 2 | 418.5 | 3.4 | 32.7 | 0.7 |
| 2 7 −2 | 1.4289 | 65.24 | 2 | 417.6 | 3.4 | 52.8 | 1.8 |
| −2 5 5 | 1.4231 | 65.54 | 2 | 427.6 | 3.5 | 82.2 | 4.4 |
| 1 −7 11 | 1.4210 | 65.65 | 2 | 446.9 | 3.8 | 38.6 | 1.0 |
| 2 7 −5 | 1.4142 | 66.01 | 2 | 391.7 | 2.9 | 78.6 | 4.0 |
| 2 −7 2 | 1.4094 | 66.26 | 2 | 385.5 | 2.8 | 48.7 | 1.5 |
| 2 −7 5 | 1.3937 | 67.10 | 2 | 363.3 | 2.4 | 71.5 | 3.2 |
| 0 6 9 | 1.3860 | 67.53 | 2 | 382.2 | 2.6 | 63.4 | 2.5 |
| 2 6 −9 | 1.3752 | 68.13 | 2 | 372.4 | 2.5 | 92.9 | 5.3 |
| 2 −6 9 | 1.3569 | 69.18 | 2 | 393.5 | 2.7 | 98.6 | 5.8 |

### Limits

As a test, six supercells were drawn from the harmonic phonons' own distribution of displacements, with zero-point motion. This is the rms force that the harmonic constants miss in them, as a share of the whole, at the first of 100, 300 and 600 K where it passes 40%. A large share need not shift an element's mean frequency much.

| T (K) | All atoms of S6 | F | Mn | As | Te |
| --- | --- | --- | --- | --- | --- |
| 300 | 34% | 35% | 40% | 34% | 32% |
| 600 | 49% | 45% | 46% | 56% | 49% |

Texture, absorption, anomalous scattering and diffuse scattering are left out. The neutron pattern is the nuclei's alone, with no magnetic lines. With the force constants interpolated between the supercell's own wave vectors, S6 has imaginary modes down to 0.38i THz, which are left out of any sum that meets them. At q = (−1/2, 0, −1/2) in the conventional cell's reciprocal axes, interpolation gives 0.38i THz, and a supercell that holds that wave vector gives 0.07i THz. That is too slight to show an instability. False softness tends to overstate the atoms' thermal motion, and makes other values that hang on the lowest modes less sure. In S6 49% of the rms force at 600 K isn't harmonic, so its values at that temperature and above are rough. For Mn in S6 40% of the rms force isn't harmonic at 300 K, so that element's motion is rough from there. No separate long-range electric term is added to the phonons, so the splitting of longitudinal from transverse optical modes is missing at Γ and rough near it. Fluorescence from Mn would raise the background at this wavelength (copper Kα₁).

## Local structure and the atoms' vibrations of polymorph S6

The phonons here are calculated in the learned interatomic potential that was used for the structure search.

Total scattering and X-ray absorption fine structure see distances between atoms, blurred by vibration. Neighbours tend to move together, so the blur is less than their separate motions would give. For two atoms joined by the unit vector d, the mean square relative displacement is σ² = d·U₁·d + d·U₂·d − 2⟨(d·u₁)(d·u₂)⟩, where U is an atom's own mean square displacement and the last term is summed over all the phonons with their phases.

### Polymorph S6

The phonons are the learned potential's, from a supercell of 252 atoms and a mesh of 18×6×4 wave vectors. Distances are those of its static structure, with no thermal expansion.

#### Near contacts

Each row is a set of contacts that symmetry makes equal, in the first shell of its two elements. Two elements are listed if their shortest distance is within 1.25 times the larger of their nearest-neighbour distances. A shell ends at the widest gap in their distances that begins within 1.35 times the shortest. σ² is in Å². The last column is the share of the two atoms' separate motion at 300 K that their moving together removes.

| Pair | Length (Å) | In the primitive cell | σ² at 20 K | σ² at 100 K | σ² at 200 K | σ² at 300 K | σ² at 450 K | σ² at 600 K | Correlation |
| --- | --- | --- | --- | --- | --- | --- | --- | --- | --- |
| Mn–F | 2.098 | 1 | 0.0036 | 0.0038 | 0.0047 | 0.0061 | 0.0084 | 0.0108 | 69% |
| Mn–F | 2.107 | 1 | 0.0037 | 0.0040 | 0.0050 | 0.0065 | 0.0089 | 0.0115 | 67% |
| Mn–F | 2.108 | 1 | 0.0037 | 0.0040 | 0.0050 | 0.0065 | 0.0090 | 0.0116 | 67% |
| Mn–F | 2.109 | 1 | 0.0037 | 0.0040 | 0.0050 | 0.0064 | 0.0089 | 0.0115 | 67% |
| Mn–F | 2.112 | 1 | 0.0038 | 0.0041 | 0.0052 | 0.0067 | 0.0093 | 0.0121 | 66% |
| Mn–F | 2.113 | 1 | 0.0038 | 0.0040 | 0.0051 | 0.0066 | 0.0092 | 0.0119 | 66% |
| Mn–F | 2.115 | 1 | 0.0038 | 0.0041 | 0.0052 | 0.0067 | 0.0093 | 0.0120 | 66% |
| Mn–F | 2.116 | 1 | 0.0038 | 0.0041 | 0.0052 | 0.0067 | 0.0094 | 0.0121 | 66% |
| Mn–F | 2.118 | 1 | 0.0038 | 0.0041 | 0.0053 | 0.0069 | 0.0097 | 0.0125 | 65% |
| Mn–F | 2.119 | 1 | 0.0037 | 0.0040 | 0.0051 | 0.0066 | 0.0092 | 0.0119 | 66% |
| Mn–F | 2.129 | 1 | 0.0040 | 0.0043 | 0.0056 | 0.0073 | 0.0102 | 0.0133 | 65% |
| Mn–F | 2.137 | 1 | 0.0040 | 0.0044 | 0.0057 | 0.0075 | 0.0105 | 0.0137 | 64% |
| Mn–F | 2.154 | 1 | 0.0045 | 0.0048 | 0.0064 | 0.0085 | 0.0119 | 0.0155 | 72% |
| Mn–F | 2.165 | 1 | 0.0046 | 0.0050 | 0.0066 | 0.0088 | 0.0125 | 0.0162 | 72% |
| Mn–F | 2.192 | 1 | 0.0050 | 0.0055 | 0.0076 | 0.0103 | 0.0147 | 0.0193 | 68% |
| Mn–F | 2.194 | 1 | 0.0050 | 0.0056 | 0.0077 | 0.0104 | 0.0148 | 0.0194 | 67% |
| Mn–F | 2.201 | 1 | 0.0051 | 0.0058 | 0.0080 | 0.0110 | 0.0157 | 0.0205 | 67% |
| Mn–F | 2.209 | 1 | 0.0052 | 0.0059 | 0.0083 | 0.0114 | 0.0163 | 0.0214 | 63% |
| Mn–Te | 2.838 | 1 | 0.0027 | 0.0036 | 0.0059 | 0.0084 | 0.0123 | 0.0163 | 72% |
| Mn–Te | 2.848 | 1 | 0.0030 | 0.0041 | 0.0067 | 0.0096 | 0.0141 | 0.0187 | 71% |
| Mn–Te | 2.851 | 1 | 0.0030 | 0.0040 | 0.0066 | 0.0095 | 0.0140 | 0.0185 | 76% |
| Mn–Te | 2.863 | 1 | 0.0032 | 0.0044 | 0.0073 | 0.0105 | 0.0155 | 0.0205 | 77% |
| Mn–Te | 2.904 | 1 | 0.0037 | 0.0056 | 0.0097 | 0.0142 | 0.0210 | 0.0278 | 70% |
| Mn–Te | 2.911 | 1 | 0.0030 | 0.0041 | 0.0067 | 0.0097 | 0.0142 | 0.0188 | 63% |
| Mn–Te | 2.913 | 1 | 0.0034 | 0.0051 | 0.0087 | 0.0126 | 0.0186 | 0.0247 | 73% |
| Mn–Te | 2.928 | 1 | 0.0031 | 0.0045 | 0.0076 | 0.0110 | 0.0162 | 0.0215 | 63% |
| Mn–Te | 2.933 | 1 | 0.0030 | 0.0042 | 0.0070 | 0.0101 | 0.0149 | 0.0197 | 62% |
| Mn–Te | 2.942 | 1 | 0.0036 | 0.0054 | 0.0094 | 0.0137 | 0.0203 | 0.0269 | 59% |
| Mn–Te | 2.942 | 1 | 0.0031 | 0.0046 | 0.0078 | 0.0112 | 0.0165 | 0.0219 | 60% |
| Mn–Te | 2.956 | 1 | 0.0033 | 0.0051 | 0.0087 | 0.0126 | 0.0187 | 0.0248 | 61% |
| Mn–Te | 2.961 | 1 | 0.0032 | 0.0046 | 0.0078 | 0.0113 | 0.0167 | 0.0222 | 58% |
| Mn–Te | 2.973 | 1 | 0.0035 | 0.0055 | 0.0095 | 0.0138 | 0.0204 | 0.0271 | 60% |
| Mn–Te | 2.982 | 1 | 0.0037 | 0.0058 | 0.0102 | 0.0148 | 0.0219 | 0.0291 | 57% |
| Mn–Te | 3.039 | 1 | 0.0038 | 0.0062 | 0.0110 | 0.0161 | 0.0239 | 0.0317 | 50% |
| Mn–Te | 3.147 | 1 | 0.0046 | 0.0088 | 0.0162 | 0.0239 | 0.0355 | 0.0472 | 37% |
| Mn–Te | 3.237 | 1 | 0.0056 | 0.0122 | 0.0230 | 0.0340 | 0.0507 | 0.0675 | 20% |
| As–As | 2.493 | 1 | 0.0020 | 0.0022 | 0.0030 | 0.0041 | 0.0059 | 0.0077 | 89% |
| Te–As | 2.586 | 1 | 0.0017 | 0.0019 | 0.0027 | 0.0037 | 0.0054 | 0.0071 | 87% |
| Te–As | 2.589 | 1 | 0.0017 | 0.0020 | 0.0028 | 0.0039 | 0.0057 | 0.0074 | 90% |
| Te–As | 2.681 | 1 | 0.0021 | 0.0027 | 0.0043 | 0.0061 | 0.0089 | 0.0118 | 84% |
| Te–As | 2.684 | 1 | 0.0024 | 0.0035 | 0.0058 | 0.0083 | 0.0122 | 0.0162 | 71% |
| Te–As | 2.688 | 1 | 0.0020 | 0.0023 | 0.0036 | 0.0050 | 0.0073 | 0.0096 | 85% |
| Te–As | 2.696 | 1 | 0.0021 | 0.0027 | 0.0042 | 0.0059 | 0.0086 | 0.0114 | 78% |
| Te–As | 2.722 | 1 | 0.0024 | 0.0033 | 0.0055 | 0.0079 | 0.0116 | 0.0153 | 77% |
| Te–As | 2.728 | 1 | 0.0026 | 0.0041 | 0.0070 | 0.0101 | 0.0149 | 0.0198 | 67% |
| Te–As | 2.738 | 1 | 0.0024 | 0.0033 | 0.0054 | 0.0078 | 0.0114 | 0.0151 | 74% |
| Te–As | 2.739 | 1 | 0.0024 | 0.0034 | 0.0057 | 0.0082 | 0.0120 | 0.0159 | 72% |
| Te–As | 2.749 | 1 | 0.0025 | 0.0034 | 0.0056 | 0.0081 | 0.0119 | 0.0158 | 70% |
| Te–As | 2.766 | 1 | 0.0028 | 0.0045 | 0.0077 | 0.0112 | 0.0166 | 0.0221 | 65% |
| Te–As | 2.810 | 1 | 0.0032 | 0.0055 | 0.0097 | 0.0142 | 0.0211 | 0.0281 | 61% |
| Te–As | 2.811 | 1 | 0.0067 | 0.0219 | 0.0425 | 0.0635 | 0.0950 | 0.1265 | 27% |
| Te–As | 2.828 | 1 | 0.0040 | 0.0084 | 0.0156 | 0.0231 | 0.0344 | 0.0457 | 45% |
| Te–As | 2.852 | 1 | 0.0064 | 0.0205 | 0.0398 | 0.0594 | 0.0888 | 0.1184 | 29% |
| Te–As | 2.902 | 1 | 0.0077 | 0.0258 | 0.0505 | 0.0754 | 0.1128 | 0.1503 | 7% |
| Te–As | 2.964 | 1 | 0.0072 | 0.0239 | 0.0466 | 0.0695 | 0.1040 | 0.1386 | 19% |
| Te–As | 2.979 | 1 | 0.0042 | 0.0083 | 0.0155 | 0.0228 | 0.0340 | 0.0452 | 36% |
| Te–As | 3.014 | 1 | 0.0048 | 0.0110 | 0.0208 | 0.0308 | 0.0460 | 0.0612 | 27% |
| Te–As | 3.107 | 1 | 0.0031 | 0.0052 | 0.0092 | 0.0134 | 0.0199 | 0.0264 | 45% |
| Te–As | 3.136 | 1 | 0.0039 | 0.0077 | 0.0142 | 0.0209 | 0.0311 | 0.0414 | 33% |
| Te–As | 3.149 | 1 | 0.0036 | 0.0070 | 0.0127 | 0.0187 | 0.0279 | 0.0371 | 36% |
| Te–As | 3.151 | 1 | 0.0037 | 0.0074 | 0.0137 | 0.0202 | 0.0300 | 0.0399 | 37% |
| Te–As | 3.202 | 1 | 0.0034 | 0.0061 | 0.0111 | 0.0162 | 0.0241 | 0.0321 | 40% |
| Te–As | 3.204 | 1 | 0.0037 | 0.0075 | 0.0137 | 0.0202 | 0.0301 | 0.0400 | 33% |
| Te–Te | 2.787 | 1 | 0.0017 | 0.0022 | 0.0035 | 0.0050 | 0.0074 | 0.0097 | 84% |
| Te–Te | 2.813 | 1 | 0.0018 | 0.0023 | 0.0037 | 0.0053 | 0.0078 | 0.0103 | 81% |
| Te–Te | 2.822 | 1 | 0.0018 | 0.0024 | 0.0039 | 0.0056 | 0.0082 | 0.0109 | 78% |
| Te–Te | 2.862 | 1 | 0.0021 | 0.0030 | 0.0052 | 0.0075 | 0.0111 | 0.0147 | 78% |
| Te–Te | 2.874 | 1 | 0.0020 | 0.0029 | 0.0049 | 0.0071 | 0.0105 | 0.0139 | 77% |
| Te–Te | 2.887 | 1 | 0.0022 | 0.0034 | 0.0059 | 0.0086 | 0.0127 | 0.0169 | 73% |
| Te–Te | 2.904 | 1 | 0.0023 | 0.0038 | 0.0067 | 0.0097 | 0.0144 | 0.0191 | 70% |
| Te–Te | 2.907 | 1 | 0.0023 | 0.0035 | 0.0061 | 0.0089 | 0.0131 | 0.0174 | 72% |
| Te–Te | 2.914 | 1 | 0.0023 | 0.0038 | 0.0067 | 0.0098 | 0.0145 | 0.0193 | 77% |
| Te–Te | 2.914 | 1 | 0.0022 | 0.0032 | 0.0056 | 0.0081 | 0.0120 | 0.0159 | 78% |
| Te–Te | 2.917 | 1 | 0.0022 | 0.0032 | 0.0055 | 0.0080 | 0.0119 | 0.0157 | 79% |
| Te–Te | 2.921 | 1 | 0.0024 | 0.0039 | 0.0069 | 0.0101 | 0.0150 | 0.0199 | 66% |
| Te–Te | 2.925 | 1 | 0.0024 | 0.0042 | 0.0075 | 0.0110 | 0.0164 | 0.0218 | 75% |

Where a shell is narrow, a measurement sees its thermal σ² and the static variance of its lengths added together. By kind, and split at any gap of over 0.2 Å, these are:

| Pair | Contacts in the primitive cell | Mean length (Å) | Static variance (Å²) | Thermal σ² at 20 K (Å²) | At 300 K | Range of lengths (Å) | Range of σ² at 300 K |
| --- | --- | --- | --- | --- | --- | --- | --- |
| Mn–F | 18 | 2.139 | 0.0013 | 0.0042 | 0.0078 | 2.098 to 2.209 | 0.0061 to 0.0114 |
| Mn–Te | 18 | 2.954 | 0.0098 | 0.0035 | 0.0137 | 2.838 to 3.237 | 0.0084 to 0.0340 |
| As–As | 1 | 2.493 | 0.0000 | 0.0020 | 0.0041 | 2.493 to 2.493 | 0.0041 to 0.0041 |
| Te–As | 26 | 2.864 | 0.0366 | 0.0036 | 0.0213 | 2.586 to 3.204 | 0.0037 to 0.0754 |
| Te–Te | 13 | 2.881 | 0.0020 | 0.0021 | 0.0081 | 2.787 to 2.925 | 0.0050 to 0.0110 |

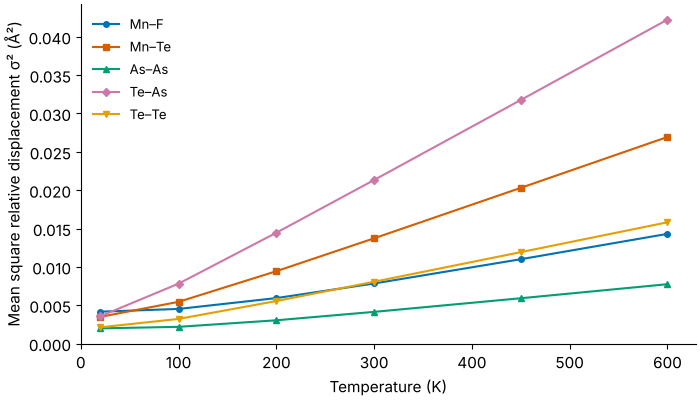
The mean σ² of each kind of near contact in S6. A stiff bond has a small value that rises slowly.

#### Pair distribution

Every pair within 13.5 Å adds a Gaussian of variance σ² at its distance. With ρᵢⱼ(r) the pairs of two elements per Å and per atom, each counted from both of its atoms, ρ the atoms per Å³ and w an element's weight, G(r) = Σ wᵢ·wⱼ·ρᵢⱼ(r)/(⟨w⟩²·r) − 4πr·ρ. Here ρ = 1/25.915. For X-rays w is taken as the atomic number, and for neutrons it is the natural element's scattering length in pymatgen's table. That length is negative for Mn, whose pairs with the other elements give negative peaks. At 300 K, in 1/Å²:

| r (Å) | X-rays | neutrons |
| --- | --- | --- |
| 1.20 | −0.58 | −0.58 |
| 1.30 | −0.63 | −0.63 |
| 1.40 | −0.68 | −0.68 |
| 1.50 | −0.73 | −0.73 |
| 1.60 | −0.78 | −0.78 |
| 1.70 | −0.82 | −0.82 |
| 1.80 | −0.87 | −0.87 |
| 1.90 | −0.91 | −0.98 |
| 2.00 | −0.88 | −1.62 |
| 2.10 | −0.77 | −2.74 |
| 2.20 | −0.88 | −2.33 |
| 2.30 | −1.05 | −1.45 |
| 2.40 | −1.09 | −1.06 |
| 2.50 | −0.92 | −0.49 |
| 2.60 | −0.43 | 0.51 |
| 2.70 | 0.25 | 1.26 |
| 2.80 | 1.15 | 0.88 |
| 2.90 | 1.35 | −0.03 |
| 3.00 | 0.70 | −0.38 |
| 3.10 | 0.30 | 0.01 |
| 3.20 | 0.25 | 0.47 |
| 3.30 | 0.13 | 0.74 |
| 3.40 | −0.05 | 0.99 |
| 3.50 | −0.16 | 1.24 |
| 3.60 | −0.26 | 1.22 |
| 3.70 | −0.39 | 0.77 |
| 3.80 | −0.36 | 0.39 |
| 3.90 | 0.15 | 0.66 |
| 4.00 | 1.14 | 1.61 |
| 4.10 | 1.96 | 2.32 |
| 4.20 | 1.90 | 1.76 |
| 4.30 | 1.36 | 0.61 |
| 4.40 | 0.88 | −0.20 |
| 4.50 | 0.40 | −0.73 |
| 4.60 | −0.12 | −1.16 |
| 4.70 | −0.54 | −1.32 |
| 4.80 | −0.74 | −1.26 |
| 4.90 | −0.74 | −1.34 |
| 5.00 | −0.71 | −1.52 |
| 5.10 | −0.86 | −1.56 |
| 5.20 | −1.18 | −1.35 |
| 5.30 | −1.48 | −0.98 |
| 5.40 | −1.60 | −0.70 |
| 5.50 | −1.46 | −0.58 |
| 5.60 | −1.03 | −0.45 |
| 5.70 | −0.36 | −0.16 |
| 5.80 | 0.31 | 0.18 |
| 5.90 | 0.75 | 0.48 |
| 6.00 | 0.93 | 0.70 |
| 6.10 | 0.83 | 0.71 |
| 6.20 | 0.70 | 0.78 |
| 6.30 | 0.71 | 1.19 |
| 6.40 | 0.76 | 1.52 |
| 6.50 | 0.71 | 1.38 |
| 6.60 | 0.57 | 1.08 |
| 6.70 | 0.40 | 0.91 |
| 6.80 | 0.22 | 0.77 |
| 6.90 | 0.12 | 0.50 |
| 7.00 | 0.20 | 0.20 |
| 7.10 | 0.43 | −0.05 |
| 7.20 | 0.63 | −0.28 |
| 7.30 | 0.62 | −0.48 |
| 7.40 | 0.34 | −0.54 |
| 7.50 | −0.07 | −0.44 |
| 7.60 | −0.42 | −0.37 |
| 7.70 | −0.69 | −0.51 |
| 7.80 | −0.95 | −0.93 |
| 7.90 | −1.18 | −1.44 |
| 8.00 | −1.25 | −1.69 |

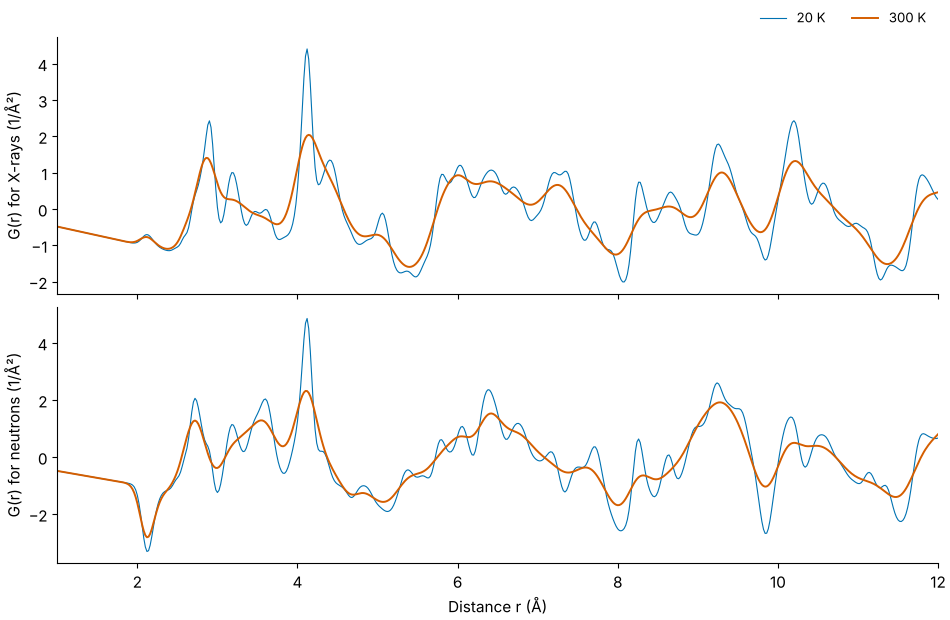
The reduced pair distribution function of S6 at 20 and 300 K, weighted for X-rays and for neutrons. The peaks' widths come from harmonic vibration alone, with no instrument's blur.

#### Kinetic energies and isotopes

An atom's kinetic energy K is half of its share of every mode's energy, and its mean force constant is its mass times its mean square angular frequency. K exceeds the classical 3kT/2 by an amount that, when hot, goes as the force constant over the mass, so among one element's sites the stiffest draws the heavy isotopes most. Modes too soft to count elsewhere are given their classical energy here. For a nominal isotope one unit heavier than the element's mean mass m, whether or not it has one, ln β = (K/kT − 3/2)/(m + 1), to first order in the mass. For the first site below at 300 K that is (43.890/25.852 − 1.5)/(19.00 + 1) = 9.89×10⁻³. Between two phases at equilibrium the difference of their 1000 ln β is the vibrational part of the fractionation, per thousand. In the heaviest elements the nucleus's size matters more.

| Element | Atoms | Nearest neighbour (Å) | K at 20 K (meV) | K at 300 K | K at 600 K | Force constant (N/m) | 1000 ln β at 300 K | At 600 K |
| --- | --- | --- | --- | --- | --- | --- | --- | --- |
| F | 1 | 2.113 | 23.290 | 43.890 | 80.187 | 80 | 9.89 | 2.54 |
| F | 1 | 2.108 | 22.994 | 43.813 | 80.148 | 79 | 9.74 | 2.51 |
| F | 1 | 2.098 | 24.145 | 44.224 | 80.361 | 85 | 10.53 | 2.71 |
| F | 1 | 2.107 | 23.344 | 43.921 | 80.204 | 81 | 9.95 | 2.56 |
| F | 1 | 2.112 | 22.903 | 43.794 | 80.139 | 79 | 9.70 | 2.50 |
| F | 1 | 2.129 | 23.057 | 43.830 | 80.154 | 79 | 9.77 | 2.51 |
| Mn | 1 | 2.113 | 14.753 | 40.952 | 78.659 | 97 | 1.50 | 0.38 |
| Mn | 1 | 2.108 | 14.623 | 40.937 | 78.652 | 96 | 1.49 | 0.38 |
| Mn | 1 | 2.098 | 15.227 | 41.091 | 78.731 | 103 | 1.60 | 0.41 |
| Mn | 1 | 2.107 | 14.701 | 41.002 | 78.686 | 99 | 1.54 | 0.39 |
| Mn | 1 | 2.112 | 14.635 | 40.962 | 78.665 | 97 | 1.51 | 0.38 |
| Mn | 1 | 2.129 | 13.969 | 40.789 | 78.576 | 89 | 1.39 | 0.35 |
| As | 1 | 2.493 | 13.429 | 40.565 | 78.459 | 108 | 0.91 | 0.23 |
| As | 1 | 2.493 | 12.032 | 40.283 | 78.316 | 91 | 0.77 | 0.19 |
| As | 1 | 2.586 | 13.867 | 40.627 | 78.490 | 111 | 0.94 | 0.24 |
| As | 1 | 2.681 | 10.457 | 39.915 | 78.129 | 68 | 0.58 | 0.15 |
| As | 1 | 2.589 | 13.246 | 40.493 | 78.421 | 103 | 0.87 | 0.22 |
| As | 1 | 2.684 | 11.613 | 40.132 | 78.238 | 81 | 0.69 | 0.17 |
| Te | 1 | 2.914 | 8.394 | 39.458 | 77.898 | 69 | 0.20 | 0.05 |
| Te | 1 | 2.684 | 8.926 | 39.569 | 77.953 | 81 | 0.24 | 0.06 |
| Te | 1 | 2.722 | 8.626 | 39.534 | 77.936 | 77 | 0.23 | 0.06 |
| Te | 1 | 2.874 | 8.436 | 39.488 | 77.913 | 72 | 0.21 | 0.05 |
| Te | 1 | 2.874 | 8.663 | 39.511 | 77.924 | 75 | 0.22 | 0.06 |
| Te | 1 | 2.681 | 8.869 | 39.552 | 77.945 | 79 | 0.23 | 0.06 |
| Te | 1 | 2.914 | 8.057 | 39.426 | 77.882 | 66 | 0.20 | 0.05 |
| Te | 1 | 2.696 | 9.090 | 39.610 | 77.974 | 85 | 0.25 | 0.06 |
| Te | 1 | 2.738 | 9.275 | 39.637 | 77.988 | 88 | 0.26 | 0.06 |
| Te | 1 | 2.822 | 8.380 | 39.478 | 77.908 | 71 | 0.21 | 0.05 |
| Te | 1 | 2.586 | 9.293 | 39.669 | 78.005 | 91 | 0.27 | 0.07 |
| Te | 1 | 2.851 | 8.875 | 39.557 | 77.948 | 79 | 0.23 | 0.06 |
| Te | 1 | 2.887 | 8.641 | 39.509 | 77.923 | 74 | 0.22 | 0.06 |
| Te | 1 | 2.688 | 9.220 | 39.631 | 77.985 | 87 | 0.26 | 0.06 |
| Te | 1 | 2.813 | 8.289 | 39.463 | 77.900 | 70 | 0.21 | 0.05 |
| Te | 1 | 2.739 | 9.187 | 39.619 | 77.979 | 86 | 0.25 | 0.06 |
| Te | 1 | 2.914 | 8.596 | 39.492 | 77.914 | 73 | 0.21 | 0.05 |
| Te | 1 | 2.811 | 8.283 | 39.430 | 77.883 | 66 | 0.20 | 0.05 |
| Te | 1 | 2.589 | 8.983 | 39.626 | 77.983 | 87 | 0.26 | 0.06 |
| Te | 1 | 2.828 | 8.749 | 39.492 | 77.914 | 73 | 0.21 | 0.05 |
| Te | 1 | 2.862 | 8.473 | 39.480 | 77.909 | 71 | 0.21 | 0.05 |
| Te | 1 | 2.787 | 8.732 | 39.520 | 77.929 | 76 | 0.22 | 0.06 |
| Te | 1 | 2.914 | 8.519 | 39.487 | 77.912 | 72 | 0.21 | 0.05 |
| Te | 1 | 2.728 | 8.480 | 39.499 | 77.919 | 73 | 0.22 | 0.05 |

### Limits

As a test, six supercells were drawn from the harmonic phonons' own distribution of displacements, with zero-point motion. This is the rms force that the harmonic constants miss in them, as a share of the whole, at the first of 100, 300 and 600 K where it passes 40%. A large share need not shift an element's mean frequency much.

| T (K) | All atoms of S6 | F | Mn | As | Te |
| --- | --- | --- | --- | --- | --- |
| 300 | 34% | 35% | 40% | 34% | 32% |
| 600 | 49% | 45% | 46% | 56% | 49% |

The motion is harmonic, so the peaks are symmetric. These values have no error bar of their own. With the force constants interpolated between the supercell's own wave vectors, S6 has imaginary modes down to 0.38i THz, which are left out of any sum that meets them. At q = (−1/2, 0, −1/2) in the conventional cell's reciprocal axes, interpolation gives 0.38i THz, and a supercell that holds that wave vector gives 0.07i THz. That is too slight to show an instability. False softness tends to overstate the atoms' thermal motion, and makes other values that hang on the lowest modes less sure. The potential has no spins, so magnetic order, its heat capacity and its coupling to the lattice are left out. In S6 49% of the rms force at 600 K isn't harmonic, so its values at that temperature and above are rough. For Mn in S6 40% of the rms force isn't harmonic at 300 K, so that element's motion is rough from there. No separate long-range electric term is added to the phonons, so the splitting of longitudinal from transverse optical modes is missing at Γ and rough near it.
